# Simulated properties of BaTi12Zn4, polymorph S112

BaTi12Zn4 is treated as an alloy, with no charges. A structure search gave the polymorphs and their orderings their names. “The learned potential” is the interatomic potential of that search. These logs supplement a report on the compound, whose other calculations supply the inputs that aren't derived here.

S112, an ordered state, as partly relaxed in r²SCAN+rVV10 with no U, in fractional coordinates:
I4mm; a 4.062, b 4.062, c 76.928, α 90.0, β 90.0, γ 90.0
Ba 2a 0.500 0.500 0.245
Ba 2a 0.500 0.500 0.296
Ti 2a 0.500 0.500 0.425
Ti 4b 0.000 0.500 0.000
Ti 2a 0.000 0.000 0.027
Ti 4b 0.000 0.500 0.102
Ti 2a 0.000 0.000 0.128
Ti 4b 0.000 0.500 0.201
Ti 2a 0.500 0.500 0.369
Ti 4b 0.500 0.000 0.397
Ti 4b 0.500 0.000 0.451
Ti 4b 0.000 0.500 0.053
Ti 2a 0.000 0.000 0.177
Ti 4b 0.500 0.000 0.344
Ti 2a 0.000 0.000 0.425
Ti 2a 0.500 0.500 0.027
Ti 2a 0.500 0.500 0.128
Ti 2a 0.000 0.000 0.370
Ti 2a 0.500 0.500 0.176
Zn 2a 0.500 0.500 0.476
Zn 4b 0.000 0.500 0.152
Zn 2a 0.000 0.000 0.078
Zn 2a 0.000 0.000 0.273
Zn 2a 0.000 0.000 0.476
Zn 2a 0.500 0.500 0.078
Zn 2a 0.000 0.000 0.319
Ba has 13 neighbours at 3.37–4.06 Å; Ti has 8 to 12 neighbours at 2.74–2.95 Å; Zn has 8 or 12 neighbours at 2.74–3.58 Å (uncounted ones from 2.87).

A calculation below may use another cell or other axes, or relax the structure again.

## Thermal expansion and heat capacity of polymorph S112

The phonons here are calculated in the learned interatomic potential that was used for the structure search.

A harmonic crystal doesn't expand. A real one does because its frequencies change with strain, so that straining it can lower the phonons' free energy at the cost of some elastic energy. Two routes are taken. The first expands to first order about the static structure, which gives every direction. The second finds the least of the free energy over several volumes, which also gives the bulk modulus against temperature, but it keeps the static shape of the cell at each volume. Neither includes the change of frequency that the phonons' own amplitudes bring.

### Polymorph S112

The structure (I4mm, 34 atoms) was taken from DFT and relaxed again in the learned potential, since phonons need a structure at rest in the forces that are used. Its volume went from 18.666 to 19.010 Å³ per atom, a change of 1.8%, and the furthest that an atom moved within the cell was 0.106 Å. The conventional cell is then a = 4.129, b = 4.129 and c = 75.826 Å, with α = 90.0°, β = 90.0° and γ = 90.0°.

The force constants come from moving each of the 34 atoms of the primitive cell by ±0.02 Å along three axes, in a supercell of 2686 atoms whose shortest repeat is 37.4 Å. On a mesh of 16×16×2 wave vectors, which avoids Γ, the frequencies reach 8.59 THz and average 5.15 THz. The lowest is 0.25 THz, so none is imaginary.

The mesh's modes are spread as follows, per atom of the crystal. Each mode is divided among the elements by their shares of its kinetic energy.

| Frequency (THz) | All | Ti | Zn | Ba |
| --- | --- | --- | --- | --- |
| 0.00 to 0.29 | 0.0008 | 0.0005 | 0.0002 | 0.0001 |
| 0.29 to 0.57 | 0.0006 | 0.0003 | 0.0002 | 0.0001 |
| 0.57 to 0.86 | 0.0067 | 0.0024 | 0.0017 | 0.0025 |
| 0.86 to 1.15 | 0.0239 | 0.0041 | 0.0052 | 0.0146 |
| 1.15 to 1.43 | 0.0464 | 0.0079 | 0.0175 | 0.0211 |
| 1.43 to 1.72 | 0.0496 | 0.0097 | 0.0160 | 0.0240 |
| 1.72 to 2.00 | 0.0563 | 0.0154 | 0.0132 | 0.0277 |
| 2.00 to 2.29 | 0.0663 | 0.0201 | 0.0167 | 0.0295 |
| 2.29 to 2.58 | 0.0679 | 0.0254 | 0.0283 | 0.0141 |
| 2.58 to 2.86 | 0.1025 | 0.0345 | 0.0487 | 0.0193 |
| 2.86 to 3.15 | 0.0995 | 0.0440 | 0.0466 | 0.0089 |
| 3.15 to 3.44 | 0.1091 | 0.0493 | 0.0528 | 0.0071 |
| 3.44 to 3.72 | 0.1268 | 0.0573 | 0.0649 | 0.0046 |
| 3.72 to 4.01 | 0.1559 | 0.0681 | 0.0862 | 0.0016 |
| 4.01 to 4.30 | 0.1615 | 0.0759 | 0.0850 | 0.0006 |
| 4.30 to 4.58 | 0.1156 | 0.0808 | 0.0345 | 0.0003 |
| 4.58 to 4.87 | 0.1226 | 0.0937 | 0.0288 | 0.0001 |
| 4.87 to 5.16 | 0.1268 | 0.0999 | 0.0269 | 0.0001 |
| 5.16 to 5.44 | 0.1415 | 0.1191 | 0.0224 | 0.0001 |
| 5.44 to 5.73 | 0.1550 | 0.1391 | 0.0158 | 0.0000 |
| 5.73 to 6.01 | 0.1534 | 0.1429 | 0.0104 | 0.0000 |
| 6.01 to 6.30 | 0.1209 | 0.1101 | 0.0108 | 0.0000 |
| 6.30 to 6.59 | 0.1319 | 0.1204 | 0.0114 | 0.0000 |
| 6.59 to 6.87 | 0.1333 | 0.1231 | 0.0102 | 0.0000 |
| 6.87 to 7.16 | 0.1780 | 0.1656 | 0.0123 | 0.0000 |
| 7.16 to 7.45 | 0.1621 | 0.1493 | 0.0128 | 0.0000 |
| 7.45 to 7.73 | 0.1498 | 0.1359 | 0.0139 | 0.0000 |
| 7.73 to 8.02 | 0.0901 | 0.0847 | 0.0053 | 0.0000 |
| 8.02 to 8.31 | 0.1206 | 0.1144 | 0.0062 | 0.0000 |
| 8.31 to 8.59 | 0.0246 | 0.0237 | 0.0009 | 0.0000 |

#### Heat capacity and entropy

With x = hν/kT, a mode adds k·x²eˣ/(eˣ − 1)² to the heat capacity, k[x/(eˣ − 1) − ln(1 − e⁻ˣ)] to the entropy, and hν/2 + kT ln(1 − e⁻ˣ) to the free energy. These are averaged over the mesh, and given per atom. The mean square frequency is 30.17 THz², which corresponds to a Debye temperature of (h/k)·√(5⟨ν²⟩/3) = 340 K.

| T (K) | Free energy (meV) | Energy (meV) | Entropy (k) | Cv (k) | Cv (J/(g K)) |
| --- | --- | --- | --- | --- | --- |
| 0 | 31.95 | 31.95 | 0.0000 | 0.0000 | 0.0000 |
| 30 | 31.87 | 32.16 | 0.1119 | 0.2804 | 0.0407 |
| 40 | 31.73 | 32.50 | 0.2230 | 0.5101 | 0.0741 |
| 50 | 31.48 | 33.05 | 0.3642 | 0.7678 | 0.1115 |
| 75 | 30.24 | 35.38 | 0.7957 | 1.3834 | 0.2009 |
| 100 | 28.03 | 38.89 | 1.2609 | 1.8445 | 0.2679 |
| 125 | 24.82 | 43.22 | 1.7084 | 2.1571 | 0.3133 |
| 150 | 20.69 | 48.11 | 2.1215 | 2.3673 | 0.3438 |
| 200 | 9.95 | 58.90 | 2.8403 | 2.6133 | 0.3795 |
| 250 | −3.61 | 70.47 | 3.4387 | 2.7423 | 0.3983 |
| 300 | −19.55 | 82.46 | 3.9459 | 2.8169 | 0.4091 |
| 350 | −37.52 | 94.70 | 4.3839 | 2.8636 | 0.4159 |
| 400 | −57.25 | 107.11 | 4.7684 | 2.8946 | 0.4204 |
| 450 | −78.55 | 119.63 | 5.1107 | 2.9162 | 0.4235 |
| 500 | −101.24 | 132.23 | 5.4188 | 2.9318 | 0.4258 |
| 600 | −150.32 | 157.60 | 5.9553 | 2.9524 | 0.4288 |
| 700 | −203.65 | 183.10 | 6.4114 | 2.9649 | 0.4306 |
| 800 | −260.65 | 208.68 | 6.8079 | 2.9731 | 0.4318 |
| 900 | −320.85 | 234.33 | 7.1584 | 2.9787 | 0.4326 |
| 1000 | −383.91 | 260.01 | 7.4725 | 2.9827 | 0.4332 |

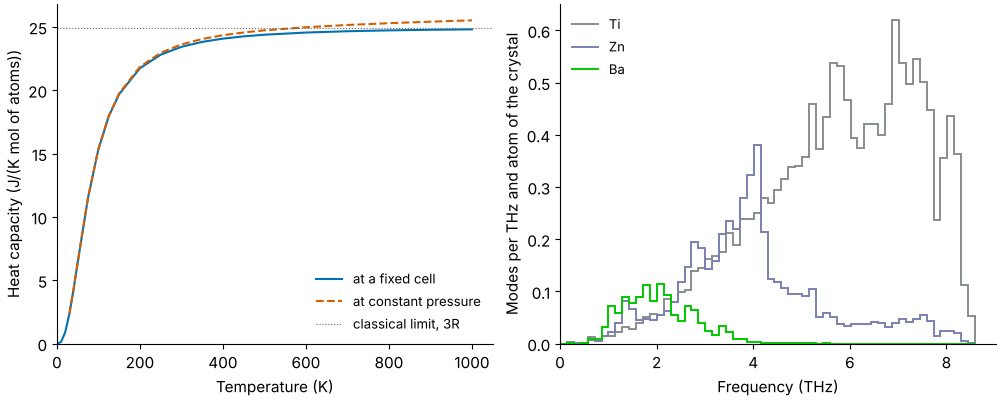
The lattice's heat capacity in S112 (left), and the density of the phonons from which it comes, divided among the elements by their shares of each mode's kinetic energy (right).

#### Stiffness

The cell was strained by ±0.6% in each of the six Voigt directions, with shears as engineering strains, and its atoms were relaxed each time. x, y and z are the Cartesian axes in which the conventional cell's unit vectors are a = (0.000, −1.000, 0.000), b = (−1.000, 0.000, 0.000), c = (0.000, 0.000, −1.000). Stresses are in GPa, and positive in tension.

| Strain | xx | yy | zz | yz | xz | xy | Energy (meV/atom) | Largest shift (Å) |
| --- | --- | --- | --- | --- | --- | --- | --- | --- |
| +xx | 0.559 | 0.275 | 0.328 | 0.000 | 0.000 | 0.000 | 0.198 | 0.033 |
| −xx | −0.565 | −0.288 | −0.337 | 0.000 | 0.000 | 0.000 | 0.199 | 0.033 |
| +yy | 0.275 | 0.559 | 0.328 | 0.000 | 0.000 | 0.000 | 0.198 | 0.033 |
| −yy | −0.288 | −0.565 | −0.337 | 0.000 | 0.000 | 0.000 | 0.199 | 0.033 |
| +zz | 0.323 | 0.323 | 0.477 | 0.000 | 0.000 | 0.000 | 0.170 | 0.038 |
| −zz | −0.334 | −0.334 | −0.483 | 0.000 | 0.000 | 0.000 | 0.171 | 0.039 |
| +yz | −0.002 | −0.002 | −0.005 | 0.116 | 0.000 | 0.000 | 0.040 | 0.077 |
| −yz | −0.002 | −0.002 | −0.005 | −0.116 | 0.000 | 0.000 | 0.040 | 0.077 |
| +xz | −0.002 | −0.002 | −0.005 | 0.000 | 0.116 | 0.000 | 0.040 | 0.077 |
| −xz | −0.002 | −0.002 | −0.005 | 0.000 | −0.116 | 0.000 | 0.040 | 0.077 |
| +xy | −0.002 | −0.002 | 0.000 | 0.000 | 0.000 | 0.381 | 0.134 | 0.000 |
| −xy | −0.002 | −0.002 | 0.000 | 0.000 | 0.000 | −0.381 | 0.134 | 0.000 |

Each column of the stiffness is the difference between two such stresses over 0.012. So C₁₁ = (0.559 − (−0.565))/0.012 = 93.6 GPa. Making the matrix symmetric and giving it the relaxed structure's symmetry changes no entry by more than 0.4 GPa.

| C (GPa) | xx | yy | zz | yz | xz | xy |
| --- | --- | --- | --- | --- | --- | --- |
| xx | 93.6 | 46.9 | 55.1 | 0.0 | 0.0 | 0.0 |
| yy | 46.9 | 93.6 | 55.1 | 0.0 | 0.0 | 0.0 |
| zz | 55.1 | 55.1 | 80.0 | 0.0 | 0.0 | 0.0 |
| yz | 0.0 | 0.0 | 0.0 | 19.3 | 0.0 | 0.0 |
| xz | 0.0 | 0.0 | 0.0 | 0.0 | 19.3 | 0.0 |
| xy | 0.0 | 0.0 | 0.0 | 0.0 | 0.0 | 63.5 |

Its least eigenvalue is 19.3 GPa, so it resists every strain. Its inverse is the compliance S, and one over the sum of S's upper left nine entries is the static bulk modulus under even pressure, 64.5 GPa.

#### Grüneisen parameters

The force constants were calculated again in each of the twelve strained cells. A mode with eigenvector e and angular frequency ω then has γᵢ = −⟨e|∂D/∂εᵢ|e⟩/(2ω²) = −∂ln ω/∂εᵢ, where D is the dynamical matrix, and its volume parameter is the mean of γ along x, y and z. The optical modes at Γ are these. Each tensor is given the relaxed structure's symmetry, since a supercell can have less. Modes within 0.005 THz share their mean.

| Mode | THz | Mostly | γ xx | γ yy | γ zz | γ volume |
| --- | --- | --- | --- | --- | --- | --- |
| 4 | 0.62 | Ba 39% | 0.69 | 0.69 | 3.85 | 1.74 |
| 5 | 0.62 | Ba 38% | 0.69 | 0.69 | 3.85 | 1.74 |
| 6 | 0.92 | Ti 51% | 1.29 | 1.29 | 2.45 | 1.68 |
| 7 | 0.92 | Ti 50% | 1.29 | 1.29 | 2.45 | 1.68 |
| 8 | 1.04 | Ti 67% | 0.64 | 0.64 | 1.10 | 0.79 |
| 9 | 1.20 | Ba 38% | 0.75 | 0.75 | 1.45 | 0.98 |
| 10 | 1.39 | Ba 47% | 1.64 | 1.64 | 3.16 | 2.15 |
| 11 | 1.39 | Ba 47% | 1.64 | 1.64 | 3.16 | 2.15 |
| 12 | 1.77 | Ti 60% | 0.49 | 0.49 | 1.87 | 0.95 |
| 13 | 1.77 | Ti 60% | 0.49 | 0.49 | 1.87 | 0.95 |
| 14 | 1.93 | Zn 58% | −0.16 | −0.16 | −0.26 | −0.19 |
| 15 | 2.23 | Ba 50% | 1.93 | 1.93 | 2.94 | 2.27 |
| 16 | 2.25 | Ti 60% | 0.09 | 0.09 | 1.48 | 0.55 |
| 17 | 2.25 | Ti 60% | 0.09 | 0.09 | 1.48 | 0.55 |
| 18 | 2.58 | Zn 39% | 2.54 | 2.54 | 2.40 | 2.50 |
| 19 | 2.89 | Ti 42% | 2.19 | 2.19 | 3.02 | 2.47 |
| 20 | 2.94 | Zn 54% | 1.77 | 1.77 | 2.78 | 2.11 |
| 21 | 2.94 | Zn 54% | 1.77 | 1.77 | 2.78 | 2.11 |
| 22 | 3.14 | Ti 50% | 1.79 | 1.79 | 2.88 | 2.15 |
| 23 | 3.14 | Ti 50% | 1.79 | 1.79 | 2.88 | 2.15 |
| 24 | 3.46 | Ti 74% | 1.20 | 1.20 | 2.14 | 1.52 |
| 25 | 3.49 | Ti 48% | 0.60 | 0.60 | 1.97 | 1.06 |
| 26 | 3.49 | Ti 48% | 0.60 | 0.60 | 1.97 | 1.06 |
| 27 | 3.77 | Zn 56% | 0.97 | 0.97 | 2.25 | 1.39 |
| 28 | 3.77 | Zn 56% | 0.97 | 0.97 | 2.25 | 1.39 |
| 29 | 3.97 | Zn 94% | 2.22 | 2.22 | 0.20 | 1.54 |
| 30 | 3.98 | Zn 94% | 2.22 | 2.22 | 0.20 | 1.54 |
| 31 | 4.02 | Zn 52% | 1.19 | 1.19 | 1.31 | 1.23 |
| 32 | 4.06 | Zn 95% | 1.97 | 1.97 | 0.43 | 1.46 |
| 33 | 4.06 | Zn 95% | 1.97 | 1.97 | 0.43 | 1.46 |
| 34 | 4.08 | Zn 95% | 1.95 | 1.95 | 0.36 | 1.42 |
| 35 | 4.08 | Zn 95% | 1.95 | 1.95 | 0.36 | 1.42 |
| 36 | 4.13 | Ti 53% | −0.02 | −0.02 | 1.46 | 0.47 |
| 37 | 4.13 | Ti 53% | −0.02 | −0.02 | 1.46 | 0.47 |
| 38 | 4.47 | Ti 55% | 1.16 | 1.16 | 1.07 | 1.13 |
| 39 | 4.83 | Ti 85% | 0.07 | 0.07 | 1.04 | 0.39 |
| 40 | 4.83 | Ti 85% | 0.07 | 0.07 | 1.04 | 0.39 |
| 41 | 5.01 | Ti 63% | 0.02 | 0.02 | 1.31 | 0.45 |
| 42 | 5.01 | Ti 63% | 0.02 | 0.02 | 1.31 | 0.45 |
| 43 | 5.07 | Ti 53% | 1.18 | 1.18 | 1.03 | 1.13 |
| 44 | 5.21 | Ti 100% | −0.97 | −0.97 | 1.99 | 0.02 |
| 45 | 5.23 | Zn 100% | 1.07 | 1.07 | 1.00 | 1.05 |
| 46 | 5.26 | Zn 100% | 1.10 | 1.10 | 0.89 | 1.03 |
| 47 | 5.27 | Zn 99% | 1.19 | 1.19 | 0.79 | 1.06 |
| 48 | 5.57 | Ti 100% | −0.23 | −0.23 | 1.20 | 0.25 |
| 49 | 5.63 | Ti 95% | 0.08 | 0.08 | 0.94 | 0.36 |
| 50 | 5.63 | Ti 95% | 0.08 | 0.08 | 0.94 | 0.36 |
| 51 | 5.77 | Ti 82% | 0.34 | 0.34 | 1.23 | 0.64 |
| 52 | 5.77 | Ti 82% | 0.34 | 0.34 | 1.23 | 0.64 |
| 53 | 5.77 | Ti 79% | 0.34 | 0.34 | 1.23 | 0.64 |
| 54 | 5.86 | Ti 100% | −0.38 | −0.38 | 1.13 | 0.13 |
| 55 | 5.90 | Ti 100% | −0.30 | −0.30 | 1.27 | 0.22 |
| 56 | 5.93 | Ti 97% | −0.57 | −0.57 | 1.49 | 0.12 |
| 57 | 5.95 | Ti 100% | −0.22 | −0.22 | 1.35 | 0.30 |
| 58 | 6.06 | Ti 68% | 0.93 | 0.93 | 1.44 | 1.10 |
| 59 | 6.08 | Ti 100% | 2.72 | 2.72 | 0.11 | 1.85 |
| 60 | 6.09 | Ti 100% | 2.72 | 2.72 | 0.11 | 1.85 |
| 61 | 6.21 | Ti 92% | 0.03 | 0.03 | 1.07 | 0.38 |
| 62 | 6.21 | Ti 92% | 0.03 | 0.03 | 1.07 | 0.38 |
| 63 | 6.27 | Ti 100% | −0.59 | −0.59 | 1.43 | 0.08 |
| 64 | 6.39 | Ti 100% | −0.25 | −0.25 | 1.24 | 0.24 |
| 65 | 6.42 | Ti 85% | 0.10 | 0.10 | 1.14 | 0.45 |
| 66 | 6.42 | Ti 85% | 0.10 | 0.10 | 1.14 | 0.45 |
| 67 | 6.45 | Ti 99% | 0.29 | 0.29 | 0.91 | 0.50 |
| 68 | 6.50 | Ti 90% | −0.24 | −0.24 | 1.08 | 0.20 |
| 69 | 6.50 | Ti 90% | −0.24 | −0.24 | 1.08 | 0.20 |
| 70 | 6.55 | Ti 100% | −0.36 | −0.36 | 1.57 | 0.29 |
| 71 | 6.66 | Ti 100% | 2.53 | 2.53 | −0.03 | 1.68 |
| 72 | 6.67 | Ti 100% | 2.53 | 2.53 | −0.03 | 1.68 |
| 73 | 6.77 | Ti 100% | −0.39 | −0.39 | 1.58 | 0.27 |
| 74 | 6.84 | Ti 85% | −0.38 | −0.38 | 1.42 | 0.22 |
| 75 | 6.84 | Ti 85% | −0.38 | −0.38 | 1.42 | 0.22 |
| 76 | 6.90 | Ti 75% | 0.90 | 0.90 | 1.29 | 1.03 |
| 77 | 6.92 | Ti 100% | 2.21 | 2.21 | −0.05 | 1.46 |
| 78 | 6.92 | Ti 99% | 2.21 | 2.21 | −0.05 | 1.46 |
| 79 | 7.01 | Ti 98% | 0.74 | 0.74 | 1.53 | 1.00 |
| 80 | 7.06 | Ti 100% | −0.08 | −0.08 | 1.21 | 0.35 |
| 81 | 7.18 | Ti 99% | 2.05 | 2.05 | −0.04 | 1.35 |
| 82 | 7.18 | Ti 99% | 2.05 | 2.05 | −0.04 | 1.35 |
| 83 | 7.35 | Ti 99% | 1.80 | 1.80 | 0.31 | 1.30 |
| 84 | 7.35 | Ti 99% | 1.80 | 1.80 | 0.31 | 1.30 |
| 85 | 7.46 | Ti 100% | 1.90 | 1.90 | 0.36 | 1.39 |
| 86 | 7.47 | Ti 100% | 1.90 | 1.90 | 0.36 | 1.39 |
| 87 | 7.51 | Ti 87% | 0.44 | 0.44 | 1.63 | 0.83 |
| 88 | 7.55 | Ti 98% | 1.64 | 1.64 | 0.45 | 1.24 |
| 89 | 7.55 | Ti 98% | 1.64 | 1.64 | 0.45 | 1.24 |
| 90 | 7.68 | Ti 99% | 1.67 | 1.67 | 0.67 | 1.33 |
| 91 | 7.68 | Ti 99% | 1.67 | 1.67 | 0.67 | 1.33 |
| 92 | 7.89 | Ti 97% | 1.50 | 1.50 | 0.79 | 1.26 |
| 93 | 7.89 | Ti 97% | 1.50 | 1.50 | 0.79 | 1.26 |
| 94 | 7.91 | Ti 93% | 0.64 | 0.64 | 1.57 | 0.95 |
| 95 | 8.12 | Ti 96% | 1.26 | 1.26 | 0.94 | 1.15 |
| 96 | 8.12 | Ti 96% | 1.26 | 1.26 | 0.94 | 1.15 |
| 97 | 8.17 | Ti 93% | 0.21 | 0.21 | 1.50 | 0.64 |
| 98 | 8.24 | Ti 93% | 0.33 | 0.33 | 1.25 | 0.64 |
| 99 | 8.34 | Ti 98% | 1.13 | 1.13 | 0.80 | 1.02 |
| 100 | 8.34 | Ti 98% | 1.13 | 1.13 | 0.80 | 1.02 |
| 101 | 8.60 | Ti 98% | 1.10 | 1.10 | 0.77 | 0.99 |
| 102 | 8.60 | Ti 98% | 1.10 | 1.10 | 0.77 | 0.99 |

Over the whole mesh, with the branches numbered by frequency at each wave vector:

| Branch | Range (THz) | Mean γ | Its standard deviation | Heat capacity at 300 K (k) | Mostly |
| --- | --- | --- | --- | --- | --- |
| 1 | 0.25 to 1.41 | −0.86 | 2.44 | 0.997 | Ba 65% |
| 2 | 0.28 to 1.58 | −3.67 | 2.79 | 0.996 | Ba 47% |
| 3 | 0.48 to 1.85 | 1.58 | 0.90 | 0.995 | Ba 63% |
| 4 | 0.60 to 2.09 | 1.07 | 0.99 | 0.994 | Ba 59% |
| 5 | 0.64 to 2.22 | 1.57 | 1.00 | 0.993 | Ba 61% |
| 6 | 0.89 to 2.32 | 1.50 | 0.72 | 0.992 | Ba 53% |
| 7 | 0.98 to 2.60 | 1.71 | 0.74 | 0.990 | Zn 35% |
| 8 | 1.04 to 2.68 | 1.87 | 0.82 | 0.989 | Ti 38% |
| 9 | 1.29 to 2.74 | 1.96 | 1.02 | 0.988 | Zn 40% |
| 10 | 1.38 to 2.82 | 2.03 | 0.92 | 0.987 | Zn 43% |
| 11 | 1.51 to 3.02 | 1.74 | 0.89 | 0.987 | Zn 43% |
| 12 | 1.70 to 3.15 | 1.34 | 0.71 | 0.986 | Ti 49% |
| 13 | 1.79 to 3.21 | 1.63 | 0.72 | 0.985 | Zn 43% |
| 14 | 1.94 to 3.27 | 1.67 | 0.73 | 0.984 | Zn 47% |
| 15 | 2.18 to 3.34 | 1.48 | 0.57 | 0.983 | Zn 46% |
| 16 | 2.25 to 3.36 | 1.26 | 0.60 | 0.982 | Ti 48% |
| 17 | 2.37 to 3.38 | 1.42 | 0.61 | 0.981 | Ti 45% |
| 18 | 2.64 to 3.41 | 1.54 | 0.81 | 0.980 | Zn 50% |
| 19 | 2.70 to 3.45 | 1.42 | 0.81 | 0.979 | Zn 47% |
| 20 | 2.94 to 3.50 | 1.35 | 0.82 | 0.978 | Zn 50% |
| 21 | 2.99 to 3.60 | 1.37 | 0.98 | 0.977 | Zn 51% |
| 22 | 3.12 to 3.62 | 1.30 | 0.36 | 0.975 | Zn 47% |
| 23 | 3.23 to 3.66 | 1.23 | 0.32 | 0.974 | Zn 47% |
| 24 | 3.31 to 3.71 | 1.18 | 0.32 | 0.973 | Zn 50% |
| 25 | 3.34 to 3.80 | 1.10 | 0.32 | 0.972 | Zn 54% |
| 26 | 3.38 to 3.84 | 1.09 | 0.36 | 0.971 | Zn 51% |
| 27 | 3.48 to 3.87 | 1.10 | 0.29 | 0.970 | Zn 58% |
| 28 | 3.51 to 3.94 | 0.98 | 0.27 | 0.969 | Zn 53% |
| 29 | 3.51 to 4.01 | 1.07 | 0.30 | 0.968 | Zn 60% |
| 30 | 3.57 to 4.07 | 0.93 | 0.35 | 0.967 | Zn 58% |
| 31 | 3.60 to 4.09 | 0.94 | 0.29 | 0.967 | Zn 60% |
| 32 | 3.62 to 4.23 | 0.95 | 0.30 | 0.966 | Zn 60% |
| 33 | 3.86 to 4.26 | 0.88 | 0.33 | 0.965 | Zn 59% |
| 34 | 3.90 to 4.36 | 0.88 | 0.28 | 0.964 | Ti 51% |
| 35 | 3.90 to 4.47 | 0.82 | 0.26 | 0.963 | Ti 57% |
| 36 | 3.96 to 4.55 | 0.77 | 0.28 | 0.962 | Ti 60% |
| 37 | 4.06 to 4.59 | 0.76 | 0.29 | 0.961 | Ti 63% |
| 38 | 4.07 to 4.69 | 0.68 | 0.24 | 0.959 | Ti 65% |
| 39 | 4.17 to 4.78 | 0.72 | 0.24 | 0.958 | Ti 66% |
| 40 | 4.18 to 4.98 | 0.65 | 0.26 | 0.956 | Ti 70% |
| 41 | 4.20 to 5.07 | 0.62 | 0.22 | 0.955 | Ti 69% |
| 42 | 4.21 to 5.13 | 0.64 | 0.25 | 0.954 | Ti 75% |
| 43 | 4.30 to 5.20 | 0.70 | 0.25 | 0.953 | Ti 71% |
| 44 | 4.32 to 5.21 | 0.70 | 0.23 | 0.951 | Ti 74% |
| 45 | 4.34 to 5.22 | 0.68 | 0.20 | 0.950 | Ti 74% |
| 46 | 4.36 to 5.33 | 0.68 | 0.25 | 0.949 | Ti 79% |
| 47 | 4.38 to 5.44 | 0.64 | 0.20 | 0.948 | Ti 85% |
| 48 | 4.39 to 5.56 | 0.69 | 0.29 | 0.946 | Ti 85% |
| 49 | 4.41 to 5.62 | 0.72 | 0.26 | 0.945 | Ti 86% |
| 50 | 4.42 to 5.62 | 0.70 | 0.29 | 0.944 | Ti 84% |
| 51 | 4.44 to 5.71 | 0.68 | 0.21 | 0.943 | Ti 85% |
| 52 | 4.46 to 5.77 | 0.70 | 0.20 | 0.942 | Ti 87% |
| 53 | 4.59 to 5.81 | 0.71 | 0.21 | 0.941 | Ti 88% |
| 54 | 4.65 to 5.85 | 0.70 | 0.28 | 0.939 | Ti 89% |
| 55 | 4.74 to 5.89 | 0.78 | 0.29 | 0.938 | Ti 91% |
| 56 | 4.76 to 5.93 | 0.82 | 0.31 | 0.937 | Ti 93% |
| 57 | 4.76 to 5.94 | 0.81 | 0.27 | 0.936 | Ti 91% |
| 58 | 4.78 to 6.06 | 0.90 | 0.33 | 0.935 | Ti 91% |
| 59 | 5.02 to 6.09 | 0.84 | 0.25 | 0.933 | Ti 91% |
| 60 | 5.13 to 6.13 | 0.85 | 0.26 | 0.932 | Ti 91% |
| 61 | 5.14 to 6.24 | 0.85 | 0.23 | 0.931 | Ti 91% |
| 62 | 5.17 to 6.25 | 0.84 | 0.26 | 0.930 | Ti 93% |
| 63 | 5.27 to 6.27 | 0.77 | 0.20 | 0.928 | Ti 91% |
| 64 | 5.32 to 6.38 | 0.83 | 0.22 | 0.927 | Ti 93% |
| 65 | 5.34 to 6.42 | 0.90 | 0.31 | 0.925 | Ti 92% |
| 66 | 5.45 to 6.46 | 0.82 | 0.31 | 0.924 | Ti 92% |
| 67 | 5.49 to 6.54 | 0.84 | 0.25 | 0.923 | Ti 92% |
| 68 | 5.53 to 6.57 | 0.79 | 0.17 | 0.922 | Ti 92% |
| 69 | 5.64 to 6.65 | 0.85 | 0.23 | 0.920 | Ti 92% |
| 70 | 5.69 to 6.67 | 0.83 | 0.27 | 0.919 | Ti 92% |
| 71 | 5.77 to 6.71 | 0.90 | 0.27 | 0.918 | Ti 92% |
| 72 | 5.84 to 6.83 | 0.80 | 0.27 | 0.916 | Ti 89% |
| 73 | 5.87 to 6.87 | 0.83 | 0.22 | 0.914 | Ti 93% |
| 74 | 5.90 to 6.89 | 0.86 | 0.22 | 0.912 | Ti 91% |
| 75 | 6.18 to 6.94 | 0.83 | 0.21 | 0.911 | Ti 91% |
| 76 | 6.22 to 6.98 | 0.83 | 0.21 | 0.909 | Ti 91% |
| 77 | 6.33 to 7.00 | 0.84 | 0.20 | 0.908 | Ti 91% |
| 78 | 6.36 to 7.05 | 0.84 | 0.13 | 0.906 | Ti 89% |
| 79 | 6.50 to 7.07 | 0.88 | 0.17 | 0.905 | Ti 91% |
| 80 | 6.64 to 7.08 | 0.94 | 0.18 | 0.903 | Ti 94% |
| 81 | 6.67 to 7.17 | 1.00 | 0.20 | 0.902 | Ti 94% |
| 82 | 6.85 to 7.24 | 0.90 | 0.18 | 0.900 | Ti 93% |
| 83 | 6.86 to 7.34 | 0.92 | 0.18 | 0.899 | Ti 93% |
| 84 | 6.98 to 7.37 | 0.96 | 0.19 | 0.897 | Ti 93% |
| 85 | 7.12 to 7.45 | 0.92 | 0.21 | 0.896 | Ti 92% |
| 86 | 7.16 to 7.46 | 1.02 | 0.22 | 0.895 | Ti 93% |
| 87 | 7.20 to 7.50 | 0.93 | 0.18 | 0.893 | Ti 92% |
| 88 | 7.28 to 7.55 | 0.99 | 0.19 | 0.892 | Ti 92% |
| 89 | 7.31 to 7.56 | 0.96 | 0.17 | 0.890 | Ti 91% |
| 90 | 7.34 to 7.68 | 0.97 | 0.19 | 0.889 | Ti 89% |
| 91 | 7.42 to 7.68 | 1.06 | 0.20 | 0.888 | Ti 92% |
| 92 | 7.44 to 7.88 | 1.04 | 0.18 | 0.886 | Ti 91% |
| 93 | 7.51 to 7.89 | 1.00 | 0.21 | 0.884 | Ti 90% |
| 94 | 7.60 to 7.91 | 0.92 | 0.17 | 0.883 | Ti 91% |
| 95 | 7.66 to 8.11 | 0.90 | 0.24 | 0.880 | Ti 94% |
| 96 | 7.77 to 8.11 | 0.86 | 0.23 | 0.877 | Ti 93% |
| 97 | 7.84 to 8.16 | 0.72 | 0.08 | 0.874 | Ti 94% |
| 98 | 7.85 to 8.24 | 0.73 | 0.12 | 0.872 | Ti 95% |
| 99 | 7.89 to 8.33 | 0.78 | 0.12 | 0.871 | Ti 96% |
| 100 | 7.97 to 8.34 | 0.79 | 0.13 | 0.869 | Ti 95% |
| 101 | 8.05 to 8.59 | 0.77 | 0.13 | 0.866 | Ti 95% |
| 102 | 8.08 to 8.59 | 0.78 | 0.13 | 0.864 | Ti 95% |

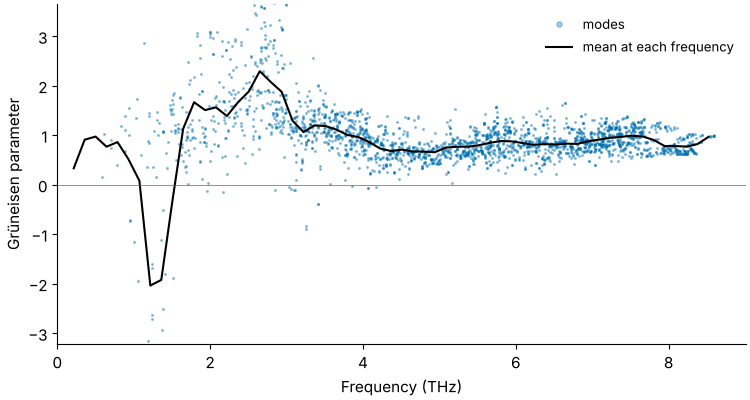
The volume Grüneisen parameters of 2,500 modes of S112 picked at random from the mesh, of which 27 lie outside the plot. A positive one softens as the crystal swells. Modes with a negative one hold 2.2% of the heat capacity at 300 K.

#### Expansion to first order

Warming at a fixed cell builds up a thermal pressure, positive in compression, whose slope with temperature is Σ c·γᵢ/V over the modes, where c is a mode's heat capacity. Letting the cell yield turns that into α = S·Σ c·γ/V. At 300 K, Cv = 2.8169 k per atom and V = 19.010 Å³ per atom, so Cv/V = 2.0459 MPa/K.

| Direction | γ, weighted by heat capacity | Thermal pressure's slope (MPa/K) | α (10⁻⁶/K) |
| --- | --- | --- | --- |
| xx | 0.929 | 1.901 | 9.23 |
| yy | 0.929 | 1.901 | 9.23 |
| zz | 0.925 | 1.892 | 10.93 |
| yz | 0.000 | 0.000 | 0.00 |
| xz | 0.000 | 0.000 | 0.00 |
| xy | 0.000 | 0.000 | 0.00 |

The first three add up to a volume coefficient of 29.4×10⁻⁶/K, and the shears are engineering strains. The tensor's principal values are 9.2, 9.2, 10.9×10⁻⁶/K. Zero-point motion alone swells the static cell by 0.38% in volume. The heat capacity at constant pressure adds T·V·α·C·α, which is 0.0230 k per atom at 300 K.

| T (K) | γ = αBV/Cv | α along a (10⁻⁶/K) | along b | along c | α volume | Volume over the static one (%) | Cp (J/(K mol of atoms)) |
| --- | --- | --- | --- | --- | --- | --- | --- |
| 30 | 0.826 | 1.36 | 1.36 | −0.11 | 2.61 | 0.380 | 2.332 |
| 40 | 0.940 | 2.61 | 2.61 | 0.18 | 5.39 | 0.384 | 4.242 |
| 50 | 0.964 | 3.77 | 3.77 | 0.79 | 8.33 | 0.391 | 6.386 |
| 75 | 0.956 | 5.88 | 5.88 | 3.12 | 14.88 | 0.420 | 11.515 |
| 100 | 0.945 | 7.12 | 7.12 | 5.37 | 19.61 | 0.464 | 15.365 |
| 125 | 0.938 | 7.86 | 7.86 | 7.06 | 22.78 | 0.517 | 17.984 |
| 150 | 0.934 | 8.32 | 8.32 | 8.26 | 24.89 | 0.577 | 19.752 |
| 200 | 0.930 | 8.83 | 8.83 | 9.70 | 27.36 | 0.708 | 21.839 |
| 250 | 0.928 | 9.09 | 9.09 | 10.48 | 28.65 | 0.848 | 22.952 |
| 300 | 0.927 | 9.23 | 9.23 | 10.93 | 29.40 | 0.994 | 23.613 |
| 350 | 0.927 | 9.32 | 9.32 | 11.22 | 29.87 | 1.142 | 24.040 |
| 400 | 0.926 | 9.38 | 9.38 | 11.41 | 30.18 | 1.292 | 24.337 |
| 450 | 0.926 | 9.43 | 9.43 | 11.54 | 30.39 | 1.444 | 24.554 |
| 500 | 0.926 | 9.46 | 9.46 | 11.64 | 30.55 | 1.596 | 24.721 |
| 600 | 0.926 | 9.49 | 9.49 | 11.76 | 30.75 | 1.903 | 24.967 |
| 700 | 0.925 | 9.52 | 9.52 | 11.84 | 30.88 | 2.211 | 25.145 |
| 800 | 0.925 | 9.53 | 9.53 | 11.89 | 30.96 | 2.520 | 25.286 |
| 900 | 0.925 | 9.54 | 9.54 | 11.93 | 31.02 | 2.830 | 25.406 |
| 1000 | 0.925 | 9.55 | 9.55 | 11.95 | 31.06 | 3.140 | 25.512 |

Under 30 K the mesh is too coarse for the few modes that count.

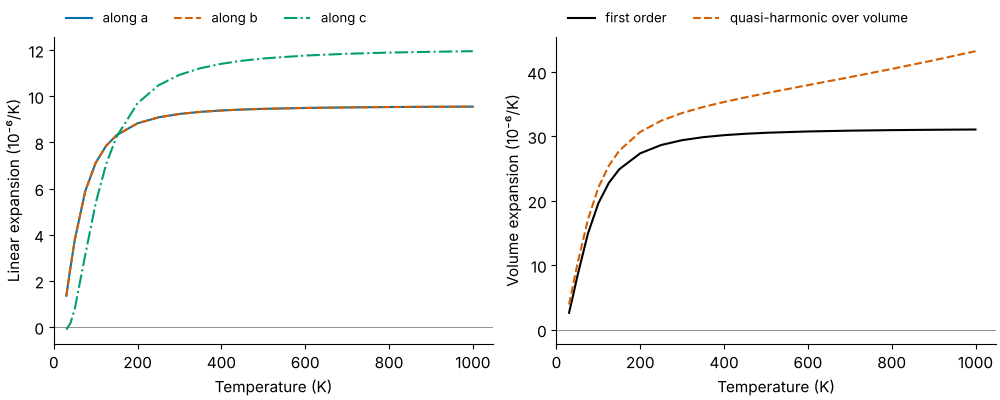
The coefficients of thermal expansion of S112, along the conventional cell's axes to first order (left) and of its volume (right). The quasi-harmonic curve ends where its least free energy leaves the volumes in the fit, or at 1,000 K.

#### The quasi-harmonic approximation over volume

At each of these volumes the cell's shape and the atoms were relaxed in the static potential, and the phonons were calculated again. Energies are in meV per atom, the static one being measured from the static minimum.

| Change (%) | Volume (Å³/atom) | Static energy | Static pressure (GPa) | Lowest mode (THz) | Mean (THz) | Phonons' free energy at 0 K | 300 K | 600 K | 900 K | In the fit |
| --- | --- | --- | --- | --- | --- | --- | --- | --- | --- | --- |
| −3.5 | 18.345 | 5.03 | 2.530 | 0.26 | 5.329 | 33.06 | −16.58 | −144.62 | −312.37 | yes |
| −2.0 | 18.630 | 1.58 | 1.366 | 0.26 | 5.248 | 32.56 | −17.93 | −147.21 | −316.23 | yes |
| −1.0 | 18.820 | 0.39 | 0.659 | 0.26 | 5.196 | 32.23 | −18.84 | −148.96 | −318.83 | yes |
| 0.0 | 19.010 | 0.00 | 0.000 | 0.25 | 5.150 | 31.95 | −19.55 | −150.32 | −320.85 | yes |
| 1.0 | 19.200 | 0.38 | −0.627 | 0.25 | 5.103 | 31.66 | −20.34 | −151.84 | −323.11 | yes |
| 2.0 | 19.390 | 1.48 | −1.221 | 0.25 | 5.057 | 31.37 | −21.15 | −153.39 | −325.43 | yes |
| 3.5 | 19.675 | 4.39 | −2.042 | 0.25 | 4.992 | 30.97 | −22.31 | −155.62 | −328.75 | yes |
| 5.0 | 19.960 | 8.70 | −2.793 | 0.26 | 4.929 | 30.58 | −23.49 | −157.91 | −332.16 | yes |
| 7.0 | 20.341 | 16.39 | −3.669 | 0.25 | 4.847 | 30.07 | −25.13 | −161.07 | −336.88 | yes |
| 9.5 | 20.816 | 28.69 | −4.591 | 0.23 | 4.751 | 29.47 | −27.47 | −165.64 | −343.70 | yes |

The static energy is fitted by a third-order Birch–Murnaghan curve, which gives the calculated pressures within 0.03 GPa, and the phonons' free energy by a parabola, which misses it at 300 K by at most 0.140 meV per atom. Their sum F is least at the equilibrium volume. There B = V·∂²F/∂V², α = (∂s/∂V)/B with s the entropy, and Cp = Cv + T·V·B·α².

| T (K) | Volume (Å³/atom) | B (GPa) | α volume (10⁻⁶/K) | The same to first order | Cp (J/(K mol of atoms)) |
| --- | --- | --- | --- | --- | --- |
| 0 | 19.0810 | 64.1 | 0.0 | 0.0 | 0.000 |
| 50 | 19.0847 | 63.9 | 10.2 | 8.3 | 6.430 |
| 75 | 19.0909 | 63.6 | 17.1 | 14.9 | 11.572 |
| 100 | 19.1007 | 63.3 | 22.1 | 19.6 | 15.426 |
| 125 | 19.1119 | 63.0 | 25.4 | 22.8 | 18.044 |
| 150 | 19.1248 | 62.7 | 27.8 | 24.9 | 19.812 |
| 200 | 19.1526 | 62.1 | 30.7 | 27.4 | 21.901 |
| 250 | 19.1829 | 61.4 | 32.4 | 28.7 | 23.019 |
| 300 | 19.2150 | 60.7 | 33.6 | 29.4 | 23.687 |
| 350 | 19.2478 | 60.1 | 34.5 | 29.9 | 24.124 |
| 400 | 19.2811 | 59.4 | 35.3 | 30.2 | 24.433 |
| 450 | 19.3157 | 58.7 | 36.0 | 30.4 | 24.665 |
| 500 | 19.3510 | 58.0 | 36.7 | 30.5 | 24.849 |
| 600 | 19.4232 | 56.6 | 37.9 | 30.8 | 25.134 |
| 700 | 19.4980 | 55.2 | 39.2 | 30.9 | 25.360 |
| 800 | 19.5758 | 53.8 | 40.5 | 31.0 | 25.560 |
| 900 | 19.6568 | 52.3 | 41.8 | 31.0 | 25.750 |
| 1000 | 19.7402 | 50.8 | 43.2 | 31.1 | 25.937 |

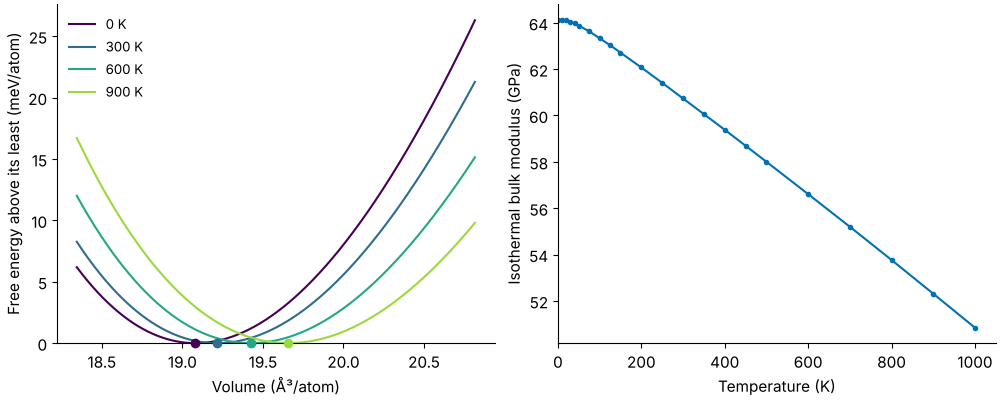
The fitted quasi-harmonic free energy of S112 against volume, each curve measured from its own lowest value, with a dot on each minimum that lies inside the range (left). The bulk modulus is the curvature at the minimum (right).

#### Error bars

The first-order calculation was repeated with a supercell of 1428 atoms, a mesh of 12×12×2 and strains of ±1.0%. Its lowest mode is 0.32 THz. At 300 K the two runs give the following.

| Run | α along a (10⁻⁶/K) | along b | along c | α volume | γ = αBV/Cv | Static B (GPa) | Cp (J/(K mol of atoms)) | Entropy (J/(K mol of atoms)) |
| --- | --- | --- | --- | --- | --- | --- | --- | --- |
| Main | 9.23 | 9.23 | 10.93 | 29.40 | 0.93 | 64.53 | 23.61 | 32.81 |
| Repeated | 10.12 | 10.12 | 10.81 | 31.05 | 0.98 | 64.51 | 23.64 | 32.81 |

The fit over volume was repeated without an outer volume.

| Fit | B (GPa) | α volume (10⁻⁶/K) |
| --- | --- | --- |
| All volumes | 60.73 | 33.62 |
| Without the smallest | 60.40 | 32.54 |
| Without the largest | 61.75 | 32.98 |

The potential was tested against r²SCAN+rVV10 in a cell of 34 atoms of S112, at rest and with every atom moved at random by about 0.06 Å along each axis, one way and then the opposite way. The part of the forces that changes sign is harmonic, and the part that keeps its sign is anharmonic.

| Part | DFT's rms force (eV/Å) | The potential's over DFT's, by least squares | Rms miss |
| --- | --- | --- | --- |
| Harmonic | 0.4766 | 1.05 | 7% |
| Anharmonic | 0.0485 | 1.00 | 23% |

Scaling each set of constants to match DFT gives a further row. The expansion goes as the cubic constants over the square of the harmonic ones, γ as their plain ratio, B as the harmonic ones, and the entropy as −1.5R times their logarithm.

| Value | Source | Arithmetic | Change |
| --- | --- | --- | --- |
| Volume expansion, first order (10⁻⁶/K) | supercell, mesh and strain | 31.05 − 29.40 | 1.65 |
| Volume expansion, first order (10⁻⁶/K) | the two theories | 33.62 − 29.40 | 4.22 |
| Volume expansion, first order (10⁻⁶/K) | the overall force ratio to DFT | 29.40 × (1.05²/1.00 − 1) | 3.01 |
| Volume expansion, quasi-harmonic over volume (10⁻⁶/K) | the two theories | 29.40 − 33.62 | −4.22 |
| Volume expansion, quasi-harmonic over volume (10⁻⁶/K) | the fit's range | 32.54 − 33.62 | −1.08 |
| Volume expansion, quasi-harmonic over volume (10⁻⁶/K) | the overall force ratio to DFT | 33.62 × (1.05²/1.00 − 1) | 3.45 |
| Grüneisen parameter, αBV/Cv | supercell, mesh and strain | 0.98 − 0.93 | 0.05 |
| Grüneisen parameter, αBV/Cv | the two theories | 4.22 × 0.0315, which is BV/Cv in 10⁶ K | 0.13 |
| Grüneisen parameter, αBV/Cv | the overall force ratio to DFT | 0.93 × (1.05/1.00 − 1) | 0.05 |
| Cp (J/(K mol of atoms)) | supercell, mesh and strain | 23.64 − 23.61 | 0.03 |
| Cp (J/(K mol of atoms)) | the expansion's bar | 2 × 5.44/29.40 × 0.19, which is Cp − Cv | 0.07 |
| Vibrational entropy (J/(K mol of atoms)) | supercell, mesh and strain | 32.81 − 32.81 | 0.00 |
| Vibrational entropy (J/(K mol of atoms)) | the overall force ratio to DFT | 1.5R × ln 1.05 | 0.61 |
| Static bulk modulus (GPa) | supercell, mesh and strain | 64.51 − 64.53 | −0.02 |
| Static bulk modulus (GPa) | the overall force ratio to DFT | 64.53 × (1/1.05 − 1) | −3.07 |
| Bulk modulus, quasi-harmonic over volume (GPa) | the fit's range | 61.75 − 60.73 | 1.02 |
| Bulk modulus, quasi-harmonic over volume (GPa) | the overall force ratio to DFT | 60.73 × (1/1.05 − 1) | −2.89 |

A value's bar is the root of the sum of the squares of its changes, and at least one in the last place that is printed.

### The polymorph's values

| At 300 K | Value | Error bar | The bar covers |
| --- | --- | --- | --- |
| Volume expansion, first order (10⁻⁶/K) | 29.4 | ±5.4 | supercell, mesh and strain; the two theories; the overall force ratio to DFT |
| Volume expansion, quasi-harmonic over volume (10⁻⁶/K) | 33.6 | ±5.6 | the two theories; the fit's range; the overall force ratio to DFT |
| Grüneisen parameter, αBV/Cv | 0.93 | ±0.15 | supercell, mesh and strain; the two theories; the overall force ratio to DFT |
| Cp (J/(K mol of atoms)) | 23.61 | ±0.08 | supercell, mesh and strain; the expansion's bar |
| Vibrational entropy (J/(K mol of atoms)) | 32.81 | ±0.61 | supercell, mesh and strain; the overall force ratio to DFT |
| Static bulk modulus (GPa) | 64.5 | ±3.1 | supercell, mesh and strain; the overall force ratio to DFT |
| Bulk modulus, quasi-harmonic over volume (GPa) | 60.7 | ±3.1 | the fit's range; the overall force ratio to DFT |
| Cp (J/(g K)) | 0.412 | ±0.001 | supercell, mesh and strain; the expansion's bar |
| Debye temperature of the hot limit, from the mean square frequency (K) | 340 | not calculated | nothing |

The linear expansion of S112 at 300 K, to first order and in 10⁻⁶/K, is:

| Run | Along a | Along b | Along c | Least principal value | Middle | Greatest |
| --- | --- | --- | --- | --- | --- | --- |
| Main | 9.2 | 9.2 | 10.9 | 9.2 | 9.2 | 10.9 |
| Repeated with other settings | 10.1 | 10.1 | 10.8 | 10.1 | 10.1 | 10.8 |

No bar covers anharmonicity beyond the quasi-harmonic level or the functional's error. The test against DFT enters only as overall ratios of the forces in a fixed cell, and strains nothing, so the potential's error can be far over these bars, most of all in the bulk modulus. The two runs' linear values differ by over half of their range, so the anisotropy isn't resolved. Values above room temperature assume that the phase survives. The electrons' heat capacity is left out.

## Thermal conductivity of the lattice of polymorph S112

The phonons here are calculated in the learned interatomic potential that was used for the structure search.

Phonons carry heat in two ways. Each mode travels as a particle until it is scattered, which gives κ = Σ c·v·v·τ/V from its heat capacity c, group velocity v and lifetime τ. Where branches lie closer together than their widths, heat also passes between them like a wave. That second part, the coherence, comes from the terms of the Green–Kubo formula that join two different branches at one wave vector, each weighted by a Lorentzian of their difference in frequency with the sum of their widths. It is negligible in simple crystals, but its share grows with temperature, and it can dominate in large or soft cells. Both need the modes' widths, and so the cubic part of the energy.

### Polymorph S112

The structure (34 atoms in the primitive cell) is at rest in the potential, and its harmonic constants come from a supercell of 2686 atoms.

#### How anharmonic it is

Six supercells were drawn at each temperature from the harmonic phonons' own distribution of displacements, with zero-point motion and without modes under 0.3 THz. The measure is the rms of the force that the harmonic constants miss, over the rms of the whole force. The test's supercell is smaller than the phonons', and has harmonic constants of its own. Perturbation theory is taken here to be rough where that passes 0.4.

| T (K) | All atoms | Ti | Zn | Ba |
| --- | --- | --- | --- | --- |
| 100 | 0.134 | 0.133 | 0.138 | 0.149 |
| 300 | 0.198 | 0.195 | 0.206 | 0.241 |
| 600 | 0.268 | 0.259 | 0.294 | 0.326 |

#### Third-order force constants

Each atom of the primitive cell was moved by ±0.03 Å along each axis, together with each atom within 5.93 Å of it, in a supercell of 340 atoms. That took 62,208 supercells. From the force F on a third atom, Φ = −[F(+,+) − F(+,−) − F(−,+) + F(−,−)]/(4h²), where h is the step. The constants were kept for the 46,852 ordered sets of three atoms, the first in the primitive cell, that all lie within that range of one another. They should not depend on the order of the three, and averaging over the orders changed them by 2.28%. They should also sum to zero over any one atom, since moving the whole crystal costs nothing. The cut-off breaks that rule slightly, and restoring it changed them by 2.73%.

#### Widths

A mode decays into two others, or merges with one, at a rate given by the golden rule, and its width is that rate over 2π. The sum runs over a mesh of 162 wave vectors, of which 30 are distinct, with tetrahedra for the conservation of energy. Natural isotopes add a width that doesn't depend on temperature. Widths here are full widths in THz, and a lifetime is τ = 1/(2π × width). These are the optical modes at Γ. The rule fails for a mode that is wider than its frequency, and overstates the isotopes' width in a flat branch. Modes within 0.005 THz, as those are that symmetry makes equal, share their mean width.

| Mode | THz | Width at 100 K | 300 K | 600 K | From isotopes | Lifetime at 300 K (ps) |
| --- | --- | --- | --- | --- | --- | --- |
| 4 | 0.62 | 0.0017 | 0.0069 | 0.0142 | 0.0000 | 23.2 |
| 5 | 0.62 | 0.0017 | 0.0069 | 0.0142 | 0.0000 | 23.2 |
| 6 | 0.92 | 0.0071 | 0.0247 | 0.0502 | 0.0000 | 6.44 |
| 7 | 0.92 | 0.0071 | 0.0247 | 0.0502 | 0.0000 | 6.44 |
| 8 | 1.04 | 0.0012 | 0.0046 | 0.0094 | 0.0000 | 34.6 |
| 9 | 1.20 | 0.0029 | 0.0103 | 0.0210 | 0.0002 | 15.2 |
| 10 | 1.39 | 0.0139 | 0.0488 | 0.0993 | 0.0000 | 3.26 |
| 11 | 1.39 | 0.0139 | 0.0488 | 0.0993 | 0.0000 | 3.26 |
| 12 | 1.77 | 0.0089 | 0.0354 | 0.0730 | 0.0002 | 4.47 |
| 13 | 1.77 | 0.0089 | 0.0354 | 0.0730 | 0.0002 | 4.47 |
| 14 | 1.93 | 0.0095 | 0.0315 | 0.0636 | 0.0004 | 4.99 |
| 15 | 2.23 | 0.0077 | 0.0259 | 0.0526 | 0.0002 | 6.09 |
| 16 | 2.25 | 0.0097 | 0.0407 | 0.0845 | 0.0002 | 3.89 |
| 17 | 2.25 | 0.0097 | 0.0407 | 0.0845 | 0.0002 | 3.89 |
| 18 | 2.58 | 0.0176 | 0.0551 | 0.1108 | 0.0016 | 2.81 |
| 19 | 2.89 | 0.0072 | 0.0251 | 0.0512 | 0.0006 | 6.18 |
| 20 | 2.94 | 0.0189 | 0.0625 | 0.1265 | 0.0024 | 2.45 |
| 21 | 2.94 | 0.0189 | 0.0625 | 0.1265 | 0.0024 | 2.45 |
| 22 | 3.14 | 0.0248 | 0.0766 | 0.1539 | 0.0010 | 2.05 |
| 23 | 3.14 | 0.0248 | 0.0766 | 0.1539 | 0.0010 | 2.05 |
| 24 | 3.46 | 0.0148 | 0.0511 | 0.1040 | 0.0009 | 3.06 |
| 25 | 3.49 | 0.0115 | 0.0417 | 0.0853 | 0.0023 | 3.62 |
| 26 | 3.49 | 0.0115 | 0.0417 | 0.0853 | 0.0023 | 3.62 |
| 27 | 3.77 | 0.0204 | 0.0672 | 0.1359 | 0.0060 | 2.17 |
| 28 | 3.77 | 0.0204 | 0.0672 | 0.1359 | 0.0060 | 2.17 |
| 29 | 3.98 | 0.0075 | 0.0330 | 0.0688 | 0.0079 | 3.88 |
| 30 | 3.98 | 0.0075 | 0.0330 | 0.0688 | 0.0079 | 3.88 |
| 31 | 4.02 | 0.0311 | 0.1036 | 0.2100 | 0.0020 | 1.51 |
| 32 | 4.06 | 0.0064 | 0.0276 | 0.0573 | 0.0146 | 3.77 |
| 33 | 4.06 | 0.0064 | 0.0276 | 0.0573 | 0.0146 | 3.77 |
| 34 | 4.08 | 0.0061 | 0.0260 | 0.0539 | 0.0168 | 3.72 |
| 35 | 4.08 | 0.0061 | 0.0260 | 0.0539 | 0.0168 | 3.72 |
| 36 | 4.13 | 0.0133 | 0.0481 | 0.0983 | 0.0029 | 3.12 |
| 37 | 4.13 | 0.0133 | 0.0481 | 0.0983 | 0.0029 | 3.12 |
| 38 | 4.47 | 0.0261 | 0.0823 | 0.1657 | 0.0036 | 1.85 |
| 39 | 4.83 | 0.0160 | 0.0514 | 0.1038 | 0.0028 | 2.93 |
| 40 | 4.83 | 0.0160 | 0.0514 | 0.1038 | 0.0028 | 2.93 |
| 41 | 5.01 | 0.0125 | 0.0443 | 0.0903 | 0.0022 | 3.42 |
| 42 | 5.01 | 0.0125 | 0.0443 | 0.0903 | 0.0022 | 3.42 |
| 43 | 5.07 | 0.0164 | 0.0488 | 0.0977 | 0.0042 | 3.00 |
| 44 | 5.21 | 0.0131 | 0.0413 | 0.0831 | 0.0026 | 3.63 |
| 45 | 5.23 | 0.0052 | 0.0177 | 0.0359 | 0.0033 | 7.59 |
| 46 | 5.26 | 0.0056 | 0.0191 | 0.0387 | 0.0065 | 6.21 |
| 47 | 5.27 | 0.0085 | 0.0289 | 0.0588 | 0.0037 | 4.88 |
| 48 | 5.57 | 0.0077 | 0.0246 | 0.0496 | 0.0043 | 5.52 |
| 49 | 5.63 | 0.0204 | 0.0620 | 0.1242 | 0.0035 | 2.43 |
| 50 | 5.63 | 0.0204 | 0.0620 | 0.1242 | 0.0035 | 2.43 |
| 51 | 5.77 | 0.0136 | 0.0394 | 0.0786 | 0.0040 | 3.67 |
| 52 | 5.77 | 0.0136 | 0.0394 | 0.0786 | 0.0040 | 3.67 |
| 53 | 5.77 | 0.0136 | 0.0394 | 0.0786 | 0.0040 | 3.67 |
| 54 | 5.86 | 0.0447 | 0.1274 | 0.2536 | 0.0030 | 1.22 |
| 55 | 5.90 | 0.0072 | 0.0220 | 0.0440 | 0.0011 | 6.89 |
| 56 | 5.93 | 0.0147 | 0.0421 | 0.0838 | 0.0072 | 3.23 |
| 57 | 5.95 | 0.0096 | 0.0280 | 0.0560 | 0.0020 | 5.30 |
| 58 | 6.06 | 0.0176 | 0.0480 | 0.0951 | 0.0026 | 3.15 |
| 59 | 6.09 | 0.0083 | 0.0230 | 0.0456 | 0.0363 | 2.69 |
| 60 | 6.09 | 0.0083 | 0.0230 | 0.0456 | 0.0363 | 2.69 |
| 61 | 6.21 | 0.0074 | 0.0211 | 0.0420 | 0.0031 | 6.59 |
| 62 | 6.21 | 0.0074 | 0.0211 | 0.0420 | 0.0031 | 6.59 |
| 63 | 6.27 | 0.0108 | 0.0307 | 0.0612 | 0.0021 | 4.85 |
| 64 | 6.39 | 0.0189 | 0.0529 | 0.1051 | 0.0052 | 2.74 |
| 65 | 6.42 | 0.0080 | 0.0226 | 0.0449 | 0.0026 | 6.32 |
| 66 | 6.42 | 0.0080 | 0.0226 | 0.0449 | 0.0026 | 6.32 |
| 67 | 6.45 | 0.0359 | 0.0983 | 0.1949 | 0.0043 | 1.55 |
| 68 | 6.50 | 0.0146 | 0.0413 | 0.0823 | 0.0050 | 3.43 |
| 69 | 6.50 | 0.0146 | 0.0413 | 0.0823 | 0.0050 | 3.43 |
| 70 | 6.55 | 0.0131 | 0.0360 | 0.0714 | 0.0064 | 3.76 |
| 71 | 6.67 | 0.0477 | 0.1249 | 0.2463 | 0.0049 | 1.23 |
| 72 | 6.67 | 0.0477 | 0.1249 | 0.2463 | 0.0049 | 1.23 |
| 73 | 6.77 | 0.0137 | 0.0365 | 0.0721 | 0.0089 | 3.51 |
| 74 | 6.84 | 0.0096 | 0.0261 | 0.0517 | 0.0040 | 5.29 |
| 75 | 6.84 | 0.0096 | 0.0261 | 0.0517 | 0.0040 | 5.29 |
| 76 | 6.90 | 0.0175 | 0.0457 | 0.0901 | 0.0096 | 2.88 |
| 77 | 6.92 | 0.0459 | 0.1183 | 0.2328 | 0.0107 | 1.23 |
| 78 | 6.92 | 0.0459 | 0.1183 | 0.2328 | 0.0107 | 1.23 |
| 79 | 7.01 | 0.0705 | 0.1816 | 0.3573 | 0.0097 | 0.832 |
| 80 | 7.06 | 0.0117 | 0.0311 | 0.0615 | 0.0021 | 4.79 |
| 81 | 7.18 | 0.0291 | 0.0741 | 0.1455 | 0.0098 | 1.90 |
| 82 | 7.18 | 0.0291 | 0.0741 | 0.1455 | 0.0098 | 1.90 |
| 83 | 7.35 | 0.0404 | 0.1024 | 0.2011 | 0.0058 | 1.47 |
| 84 | 7.35 | 0.0404 | 0.1024 | 0.2011 | 0.0058 | 1.47 |
| 85 | 7.46 | 0.1245 | 0.3132 | 0.6143 | 0.0002 | 0.508 |
| 86 | 7.46 | 0.1245 | 0.3132 | 0.6143 | 0.0002 | 0.508 |
| 87 | 7.51 | 0.0361 | 0.0910 | 0.1787 | 0.0117 | 1.55 |
| 88 | 7.55 | 0.0430 | 0.1077 | 0.2112 | 0.0140 | 1.31 |
| 89 | 7.55 | 0.0430 | 0.1077 | 0.2112 | 0.0140 | 1.31 |
| 90 | 7.68 | 0.0618 | 0.1531 | 0.2997 | 0.0042 | 1.01 |
| 91 | 7.68 | 0.0618 | 0.1531 | 0.2997 | 0.0042 | 1.01 |
| 92 | 7.89 | 0.0499 | 0.1228 | 0.2402 | 0.0031 | 1.26 |
| 93 | 7.89 | 0.0499 | 0.1228 | 0.2402 | 0.0031 | 1.26 |
| 94 | 7.91 | 0.0497 | 0.1233 | 0.2414 | 0.0030 | 1.26 |
| 95 | 8.12 | 0.0665 | 0.1616 | 0.3156 | 0.0005 | 0.982 |
| 96 | 8.12 | 0.0665 | 0.1616 | 0.3156 | 0.0005 | 0.982 |
| 97 | 8.17 | 0.0541 | 0.1320 | 0.2579 | 0.0083 | 1.13 |
| 98 | 8.24 | 0.0999 | 0.2406 | 0.4693 | 0.0268 | 0.595 |
| 99 | 8.34 | 0.0482 | 0.1173 | 0.2290 | 0.0049 | 1.30 |
| 100 | 8.34 | 0.0482 | 0.1173 | 0.2290 | 0.0049 | 1.30 |
| 101 | 8.60 | 0.0559 | 0.1346 | 0.2626 | 0.0000 | 1.18 |
| 102 | 8.60 | 0.0559 | 0.1346 | 0.2626 | 0.0000 | 1.18 |

Over the whole mesh at 300 K, with the branches numbered by frequency and the means weighted by heat capacity:

| Branch | Mean THz | Heat capacity (kJ/(m³ K)) | Mean speed (km/s) | Mean width (THz) | Particle conductivity (mW/(m K)) |
| --- | --- | --- | --- | --- | --- |
| 1 | 1.14 | 21.2 | 0.623 | 0.0471 | 44.7 |
| 2 | 1.29 | 21.2 | 0.801 | 0.0505 | 67.8 |
| 3 | 1.50 | 21.1 | 0.675 | 0.0421 | 32.3 |
| 4 | 1.65 | 21.2 | 0.881 | 0.0364 | 59.7 |
| 5 | 1.82 | 21.2 | 0.938 | 0.0298 | 54.2 |
| 6 | 1.93 | 21.2 | 0.906 | 0.0339 | 68.5 |
| 7 | 2.09 | 21.2 | 1.300 | 0.0495 | 100.4 |
| 8 | 2.20 | 21.1 | 1.211 | 0.0559 | 61.7 |
| 9 | 2.32 | 21.1 | 1.322 | 0.0538 | 73.0 |
| 10 | 2.40 | 21.1 | 1.373 | 0.0508 | 72.2 |
| 11 | 2.48 | 21.1 | 0.716 | 0.0666 | 30.6 |
| 12 | 2.58 | 21.1 | 1.415 | 0.0504 | 71.7 |
| 13 | 2.68 | 21.0 | 1.068 | 0.0474 | 47.0 |
| 14 | 2.76 | 21.0 | 1.096 | 0.0567 | 39.0 |
| 15 | 2.85 | 21.0 | 1.133 | 0.0564 | 40.1 |
| 16 | 2.90 | 21.0 | 0.993 | 0.0505 | 33.0 |
| 17 | 2.98 | 21.0 | 0.975 | 0.0559 | 30.9 |
| 18 | 3.09 | 20.9 | 1.062 | 0.0720 | 41.0 |
| 19 | 3.17 | 20.9 | 1.026 | 0.0598 | 37.9 |
| 20 | 3.26 | 20.9 | 0.971 | 0.0541 | 40.7 |
| 21 | 3.30 | 20.9 | 0.971 | 0.0638 | 29.6 |
| 22 | 3.42 | 20.8 | 0.815 | 0.0631 | 19.5 |
| 23 | 3.51 | 20.8 | 0.961 | 0.0548 | 30.5 |
| 24 | 3.57 | 20.8 | 0.816 | 0.0546 | 18.6 |
| 25 | 3.65 | 20.8 | 0.931 | 0.0604 | 21.0 |
| 26 | 3.70 | 20.7 | 0.851 | 0.0475 | 22.9 |
| 27 | 3.75 | 20.7 | 0.779 | 0.0594 | 15.0 |
| 28 | 3.83 | 20.7 | 0.886 | 0.0522 | 21.8 |
| 29 | 3.89 | 20.7 | 0.981 | 0.0586 | 27.4 |
| 30 | 3.94 | 20.7 | 0.904 | 0.0614 | 21.9 |
| 31 | 3.98 | 20.7 | 0.678 | 0.0516 | 15.0 |
| 32 | 4.03 | 20.6 | 0.825 | 0.0557 | 24.4 |
| 33 | 4.08 | 20.6 | 0.758 | 0.0552 | 20.1 |
| 34 | 4.13 | 20.6 | 0.772 | 0.0603 | 18.0 |
| 35 | 4.19 | 20.6 | 0.576 | 0.0596 | 7.9 |
| 36 | 4.25 | 20.6 | 1.448 | 0.0562 | 54.9 |
| 37 | 4.33 | 20.5 | 1.148 | 0.0674 | 32.5 |
| 38 | 4.44 | 20.5 | 0.835 | 0.0557 | 19.2 |
| 39 | 4.50 | 20.5 | 1.253 | 0.0528 | 38.7 |
| 40 | 4.59 | 20.4 | 1.024 | 0.0559 | 31.7 |
| 41 | 4.66 | 20.4 | 0.848 | 0.0522 | 20.2 |
| 42 | 4.72 | 20.4 | 0.791 | 0.0491 | 17.3 |
| 43 | 4.75 | 20.4 | 0.760 | 0.0543 | 14.7 |
| 44 | 4.84 | 20.3 | 1.145 | 0.0471 | 39.2 |
| 45 | 4.90 | 20.3 | 0.984 | 0.0459 | 30.2 |
| 46 | 4.96 | 20.3 | 1.285 | 0.0479 | 40.9 |
| 47 | 5.04 | 20.2 | 1.002 | 0.0511 | 35.2 |
| 48 | 5.09 | 20.2 | 1.107 | 0.0558 | 30.8 |
| 49 | 5.13 | 20.2 | 0.883 | 0.0579 | 20.3 |
| 50 | 5.19 | 20.2 | 1.354 | 0.0510 | 54.4 |
| 51 | 5.25 | 20.1 | 0.835 | 0.0554 | 20.6 |
| 52 | 5.30 | 20.1 | 1.237 | 0.0606 | 41.0 |
| 53 | 5.38 | 20.1 | 1.152 | 0.0589 | 36.6 |
| 54 | 5.43 | 20.1 | 1.005 | 0.0579 | 27.6 |
| 55 | 5.48 | 20.0 | 1.156 | 0.0517 | 31.5 |
| 56 | 5.53 | 20.0 | 1.058 | 0.0530 | 30.0 |
| 57 | 5.58 | 20.0 | 1.276 | 0.0646 | 41.2 |
| 58 | 5.63 | 20.0 | 1.047 | 0.0575 | 27.7 |
| 59 | 5.70 | 19.9 | 0.996 | 0.0540 | 27.6 |
| 60 | 5.76 | 19.9 | 1.192 | 0.0539 | 39.2 |
| 61 | 5.80 | 19.9 | 0.941 | 0.0566 | 27.6 |
| 62 | 5.85 | 19.9 | 1.298 | 0.0547 | 44.8 |
| 63 | 5.93 | 19.8 | 0.940 | 0.0564 | 23.9 |
| 64 | 5.98 | 19.8 | 1.045 | 0.0571 | 30.6 |
| 65 | 6.04 | 19.8 | 1.317 | 0.0625 | 37.7 |
| 66 | 6.08 | 19.7 | 1.104 | 0.0660 | 28.7 |
| 67 | 6.15 | 19.7 | 1.228 | 0.0648 | 36.6 |
| 68 | 6.21 | 19.7 | 1.103 | 0.0625 | 26.8 |
| 69 | 6.26 | 19.7 | 1.176 | 0.0724 | 39.7 |
| 70 | 6.31 | 19.6 | 1.168 | 0.0730 | 29.1 |
| 71 | 6.37 | 19.6 | 1.002 | 0.0695 | 28.5 |
| 72 | 6.44 | 19.6 | 1.323 | 0.0549 | 42.7 |
| 73 | 6.53 | 19.5 | 1.003 | 0.0651 | 28.5 |
| 74 | 6.58 | 19.5 | 1.078 | 0.0653 | 35.0 |
| 75 | 6.66 | 19.4 | 1.042 | 0.0661 | 27.5 |
| 76 | 6.70 | 19.4 | 0.981 | 0.0745 | 23.4 |
| 77 | 6.77 | 19.4 | 0.900 | 0.0800 | 21.4 |
| 78 | 6.81 | 19.4 | 0.570 | 0.0946 | 5.9 |
| 79 | 6.86 | 19.3 | 0.761 | 0.0891 | 11.0 |
| 80 | 6.94 | 19.3 | 0.573 | 0.1053 | 6.1 |
| 81 | 6.98 | 19.3 | 0.574 | 0.0976 | 5.2 |
| 82 | 7.05 | 19.2 | 0.669 | 0.0892 | 7.8 |
| 83 | 7.11 | 19.2 | 0.724 | 0.1125 | 9.5 |
| 84 | 7.17 | 19.2 | 0.709 | 0.1125 | 7.5 |
| 85 | 7.22 | 19.1 | 0.391 | 0.1111 | 2.3 |
| 86 | 7.27 | 19.1 | 0.482 | 0.1718 | 4.0 |
| 87 | 7.32 | 19.1 | 0.494 | 0.1289 | 4.9 |
| 88 | 7.38 | 19.0 | 0.526 | 0.0974 | 7.1 |
| 89 | 7.42 | 19.0 | 0.392 | 0.1065 | 3.3 |
| 90 | 7.47 | 19.0 | 0.502 | 0.1034 | 3.8 |
| 91 | 7.51 | 19.0 | 0.364 | 0.1089 | 2.3 |
| 92 | 7.59 | 18.9 | 0.487 | 0.1038 | 2.9 |
| 93 | 7.65 | 18.9 | 0.579 | 0.1169 | 5.2 |
| 94 | 7.70 | 18.9 | 0.385 | 0.1183 | 1.9 |
| 95 | 7.77 | 18.8 | 0.513 | 0.1074 | 3.3 |
| 96 | 7.91 | 18.7 | 0.404 | 0.1087 | 2.1 |
| 97 | 8.00 | 18.7 | 0.329 | 0.1245 | 1.4 |
| 98 | 8.05 | 18.6 | 0.330 | 0.3511 | 1.2 |
| 99 | 8.11 | 18.6 | 0.377 | 0.1281 | 1.8 |
| 100 | 8.16 | 18.6 | 0.354 | 0.1356 | 1.3 |
| 101 | 8.27 | 18.5 | 0.392 | 0.1427 | 1.8 |
| 102 | 8.34 | 18.5 | 0.409 | 0.1232 | 1.8 |

The heat capacity comes to 2.05 MJ/(m³ K), and the last column to 2.80 W/(m K). The mean mode moves at 0.90 km/s and has a width of 0.072 THz, against a mean spacing between branches of 8.59/102 = 0.084 THz. Weighted by the particle conductivity, the median speed is 1.71 km/s, the median lifetime 3.4 ps and the median mean free path 5.8 nm.

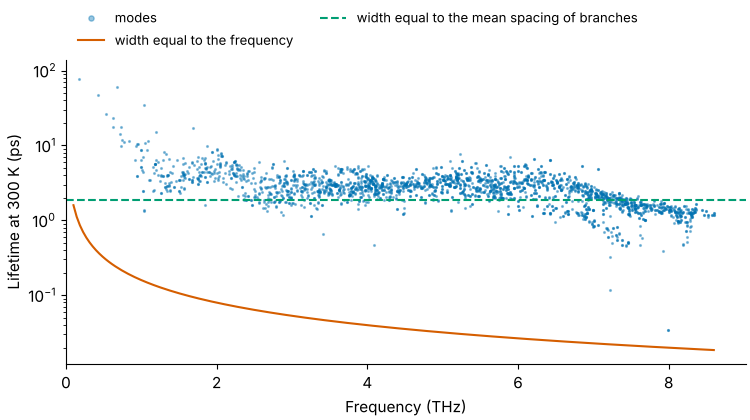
The lifetimes at 300 K of 2,500 modes of S112, picked at random from the mesh's distinct wave vectors. Modes below the dashed line overlap their neighbours, as do some above it where branches crowd. Below the solid line a mode would hardly oscillate, and none of those drawn lies there.

#### The conductivity

Conductivities are in W/(m K). x, y and z are the Cartesian axes in which the conventional cell's unit vectors are a = (0.000, −1.000, 0.000), b = (−1.000, 0.000, 0.000), c = (0.000, 0.000, −1.000).

| T (K) | xx | yy | zz | yz | xz | xy | Mean as particles | Mean between branches | Mean in total | Width ÷ frequency, capped at 100%, mean by heat capacity |
| --- | --- | --- | --- | --- | --- | --- | --- | --- | --- | --- |
| 50 | 17.338 | 17.338 | 0.021 | 0.000 | 0.000 | 0.000 | 11.368 | 0.198 | 11.565 | 0.2% |
| 100 | 10.964 | 10.964 | 0.083 | 0.000 | 0.000 | 0.000 | 6.805 | 0.532 | 7.337 | 0.4% |
| 150 | 8.485 | 8.485 | 0.141 | 0.000 | 0.000 | 0.000 | 5.038 | 0.666 | 5.704 | 0.7% |
| 200 | 6.962 | 6.962 | 0.188 | 0.000 | 0.000 | 0.000 | 3.990 | 0.714 | 4.704 | 0.9% |
| 300 | 5.175 | 5.175 | 0.261 | 0.000 | 0.000 | 0.000 | 2.801 | 0.735 | 3.537 | 1.4% |
| 400 | 4.168 | 4.168 | 0.317 | 0.000 | 0.000 | 0.000 | 2.152 | 0.733 | 2.884 | 1.8% |
| 500 | 3.524 | 3.524 | 0.362 | 0.000 | 0.000 | 0.000 | 1.745 | 0.725 | 2.470 | 2.3% |
| 600 | 3.076 | 3.076 | 0.399 | 0.000 | 0.000 | 0.000 | 1.466 | 0.717 | 2.183 | 2.7% |
| 750 | 2.610 | 2.610 | 0.443 | 0.000 | 0.000 | 0.000 | 1.183 | 0.705 | 1.888 | 3.4% |
| 900 | 2.288 | 2.288 | 0.476 | 0.000 | 0.000 | 0.000 | 0.991 | 0.694 | 1.684 | 4.1% |

At 300 K the principal values are 0.261, 5.17 and 5.17, and the terms between branches give 21% of the mean. From 300 to 600 K the mean goes as T to the power −0.70, where particles with a classical heat capacity would give −1. The value at 50 K hangs on few modes, and is the least sure.

With the heat capacity C, the mean conductivity gives the diffusivity κ/C, which sets how fast a change of temperature spreads, and the effusivity √(κC), which sets how much heat a surface takes up.

| T (K) | κ (W/(m K)) | C (MJ/(m³ K)) | Diffusivity (mm²/s) | Effusivity (W √s/(m² K)) |
| --- | --- | --- | --- | --- |
| 100 | 7.34 | 1.34 | 5.48 | 3130 |
| 300 | 3.54 | 2.05 | 1.73 | 2690 |
| 600 | 2.18 | 2.14 | 1.02 | 2160 |

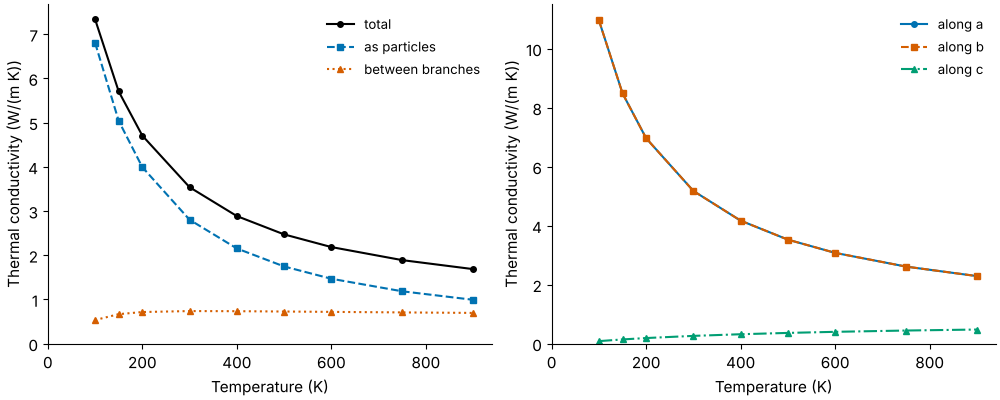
The lattice's thermal conductivity of S112, from the first run (on a mesh, with Lorentzian lines), as the mean over directions with its two parts (left), and in total along the conventional cell's axes (right).

#### Which phonons carry it

| Frequency (THz) | Particle conductivity at 300 K (mW/(m K)) |
| --- | --- |
| 0.00 to 0.43 | 0.0 |
| 0.43 to 0.86 | 116.7 |
| 0.86 to 1.29 | 121.0 |
| 1.29 to 1.72 | 111.8 |
| 1.72 to 2.15 | 213.4 |
| 2.15 to 2.58 | 176.3 |
| 2.58 to 3.01 | 168.1 |
| 3.01 to 3.44 | 172.8 |
| 3.44 to 3.87 | 156.4 |
| 3.87 to 4.30 | 157.0 |
| 4.30 to 4.73 | 203.3 |
| 4.73 to 5.16 | 241.1 |
| 5.16 to 5.59 | 225.3 |
| 5.59 to 6.02 | 236.5 |
| 6.02 to 6.45 | 243.5 |
| 6.45 to 6.88 | 146.0 |
| 6.88 to 7.31 | 68.1 |
| 7.31 to 7.74 | 30.0 |
| 7.74 to 8.17 | 10.7 |
| 8.17 to 8.60 | 3.5 |

| Mean free path up to (nm) | Share of the particle conductivity |
| --- | --- |
| 0.48 | 0.2% |
| 0.96 | 1.1% |
| 1.9 | 5.2% |
| 3.9 | 23.5% |
| 7.7 | 69.9% |
| 15 | 88.2% |
| 31 | 95.2% |
| 62 | 98.5% |

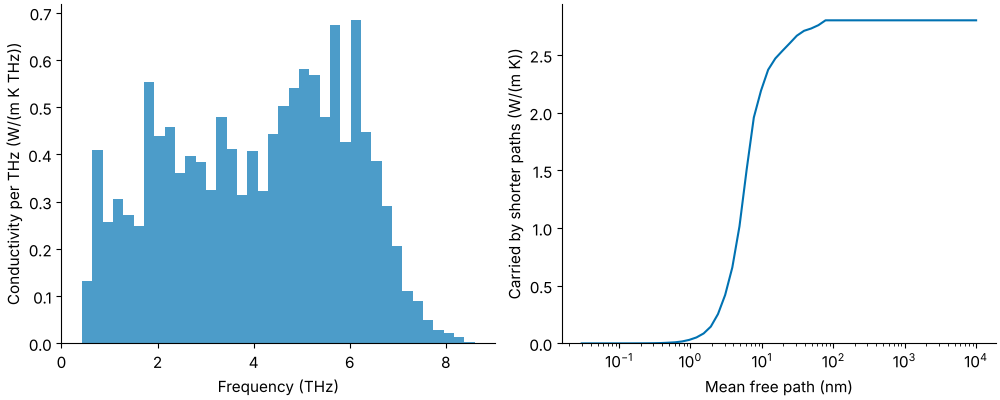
Which phonons of S112 carry the particle part of the conductivity at 300 K, by frequency (left) and accumulated over mean free path (right). Half of it comes from under 4.3 THz, and half from paths shorter than 5.8 nm.

Walls a distance L apart add a rate of about v/L to each mode. This is the mean conductivity with them, taking the terms between branches as unchanged, beside that of an isotopically pure crystal.

| T (K) | Large crystal | L = 10 nm | L = 30 nm | L = 100 nm | L = 1,000 nm | No isotopes |
| --- | --- | --- | --- | --- | --- | --- |
| 100 | 7.34 | 2.70 | 4.23 | 5.73 | 7.08 | 8.36 |
| 300 | 3.54 | 2.43 | 2.98 | 3.32 | 3.51 | 3.71 |
| 600 | 2.18 | 1.81 | 2.02 | 2.12 | 2.18 | 2.23 |

#### Convergence

At 300 K, as means over directions in W/(m K):

| Run | Wave vectors | Range of the constants (Å) | As particles | Between branches | Total |
| --- | --- | --- | --- | --- | --- |
| Main | 162 | 5.93 | 2.801 | 0.735 | 3.537 |
| Coarser mesh | 98 | 5.93 | 2.848 | 0.678 | 3.526 |
| Coarser mesh and shorter range | 98 | 4.92 | 3.383 | 0.676 | 4.058 |

The conductivity of S112 by mesh, at 300 K in W/(m K):

| Run | Wave vectors | Of those, on the line through Γ along the cell's longest repeat | Along that repeat | Along a | Along b | Along c | Mean | Largest share of the particle part in one mode and its images |
| --- | --- | --- | --- | --- | --- | --- | --- | --- |
| Main | 162 | 2 | 0.261 | 5.17 | 5.17 | 0.261 | 3.54 | 2% |
| Second run | 216 | 6 | 1.51 | 4.84 | 4.84 | 1.51 | 3.73 | 9% |

The bar below also uses the test against r²SCAN+rVV10 that was made for the thermal expansion, in which the potential's harmonic forces were 1.05 times DFT's, and its anharmonic ones 1.00 times.

The runs' differences give an error bar on the mean at 300 K. Where the finer mesh gives more, what a mesh misses is taken to go as its spacing. The particle part goes as the harmonic constants to the power 3.5, over the square of the cubic ones, and the coherence roughly as the root of the harmonic ones. Scaling each set to match DFT's forces gives the last two rows.

| Source | Arithmetic | Change (W/(m K)) |
| --- | --- | --- |
| Mesh, carried on to an endless one | (3.537 − 3.526)/(∛(162/98) − 1) | 0.060 |
| Range of the constants | 4.058 − 3.526 | 0.532 |
| The potential against DFT, in the particle part | 2.801 × (1.00²/1.05^3.5 − 1) | −0.440 |
| The potential against DFT, in the coherence | 0.735 × (1/√1.05 − 1) | −0.018 |

The root of the sum of their squares is 0.693 W/(m K).

A finite mesh misses the longest sound waves, and relaxation times treat collisions that keep the crystal momentum as if they resisted the flow. Both tend to make the value too low, and leaving out four-phonon scattering and defects makes it too high.

### The polymorph's values

At 300 K the mean is 3.5 ± 0.7 W/(m K). That bar is the mean's alone, and covers the mesh and the range of the third-order constants, and the potential's difference from DFT. It doesn't cover the harmonic supercell's size, four-phonon scattering, the shift of frequencies with temperature or defects, which may matter more.

At 300 K S112 conducts 5.17, 5.17 and 0.261 W/(m K) along its conventional axes a, b and c. Half of its particle part comes from mean free paths under 5.8 nm, and grains of 30 nm would bring the mean down to 2.98 W/(m K).



Further known sources of error: the mesh of k-points or wave vectors.

## Powder patterns and thermal motion of polymorph S112

DFT here is VASP in r²SCAN+rVV10.

The phonons here are calculated in the learned interatomic potential that was used for the structure search.

A powder pattern is how a laboratory would recognise the phase. The lines' places follow from the cell by Bragg's law, λ = 2d sin θ, and their strengths from the structure factor F = Σ f·exp(−2π² g·U·g)·exp(2πi g·r), summed over the atoms. Here g is the reciprocal vector of length 1/d, r an atom's place, U its tensor of mean square displacements, and f its scattering strength. For X-rays f starts at the atomic number and falls with sin θ/λ, and for neutrons it's a fixed length, which doesn't grow with the atomic number. Both come from standard tables for neutral, natural atoms. The wavelength is set to λ = 1.5406 Å (copper Kα₁) throughout.

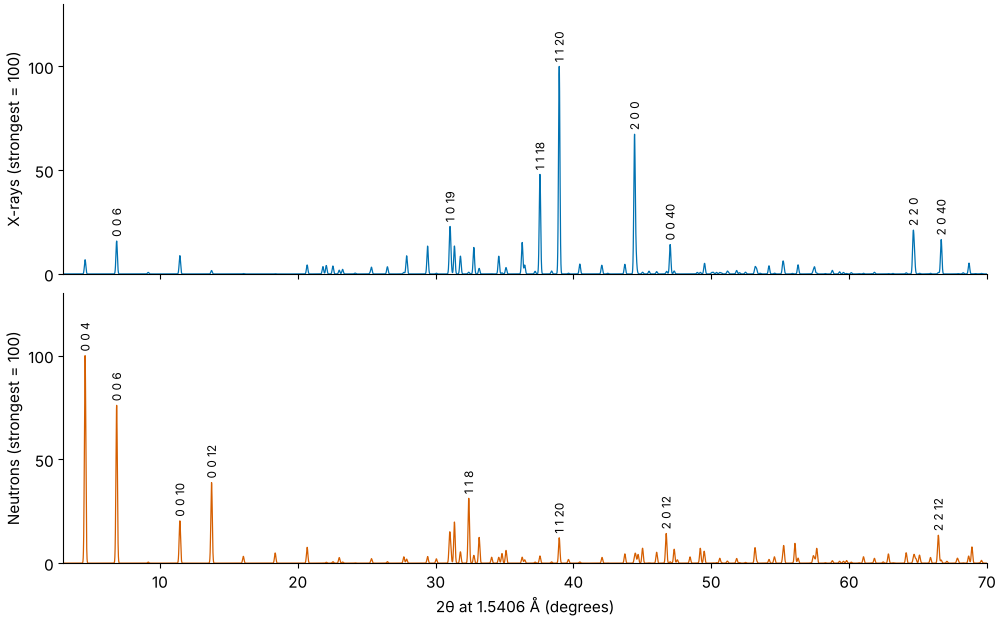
The calculated powder pattern of S112, for X-rays (top) and neutrons (bottom). Lines are given a full width of 0.12°, and some strong peaks are labelled, in the conventional cell of S112, by the reflection that adds the most at their top.

### Polymorph S112

DFT's static cell, in I4mm, has a = 4.062, b = 4.062 and c = 76.928 Å, with α = 90.0°, β = 90.0° and γ = 90.0°. The thermal strain comes from the learned potential's phonons in twelve strained cells. To first order it is the elastic compliance times Σ E·γ/V, where E is a mode's energy with its zero-point part, γ its Grüneisen tensor and V the volume. At 300 K that gives 0.30%, 0.30% and 0.40% along a, b and c. The cell then has a = 4.074, b = 4.074 and c = 77.234 Å, with α = 90.0°, β = 90.0° and γ = 90.0°, which is 1.0% larger in volume. The fractional coordinates are left as DFT's.

#### Thermal motion

An atom of mass m has U = Σ E·e·e*/(m·ω²), averaged over the mesh's wave vectors and summed over the branches, where E is a mode's energy with its zero-point part and e the atom's part of its eigenvector. These come from the learned potential's harmonic phonons, on a mesh of 16×16×2. A finite mesh misses a little of the longest waves' motion. At 300 K the distinct sites have the following, in Å², with B = 8π²U for the mean.

| Element and Wyckoff letter | x | y | z | Least U | Middle | Greatest | Mean U | B |
| --- | --- | --- | --- | --- | --- | --- | --- | --- |
| Ti a | 0.5000 | 0.5000 | 0.4249 | 0.0074 | 0.0074 | 0.0080 | 0.0076 | 0.60 |
| Ti b | 0.0000 | 0.5000 | 0.0002 | 0.0061 | 0.0061 | 0.0066 | 0.0063 | 0.50 |
| Ti a | 0.0000 | 0.0000 | 0.0269 | 0.0069 | 0.0069 | 0.0076 | 0.0071 | 0.56 |
| Ti b | 0.0000 | 0.5000 | 0.1024 | 0.0062 | 0.0062 | 0.0071 | 0.0065 | 0.51 |
| Ti a | 0.0000 | 0.0000 | 0.1282 | 0.0064 | 0.0064 | 0.0072 | 0.0066 | 0.52 |
| Ti b | 0.0000 | 0.5000 | 0.2012 | 0.0073 | 0.0082 | 0.0088 | 0.0081 | 0.64 |
| Ti a | 0.5000 | 0.5000 | 0.3694 | 0.0085 | 0.0085 | 0.0087 | 0.0086 | 0.68 |
| Ti b | 0.5000 | 0.0000 | 0.3972 | 0.0079 | 0.0080 | 0.0082 | 0.0080 | 0.63 |
| Ti b | 0.5000 | 0.0000 | 0.4510 | 0.0062 | 0.0062 | 0.0069 | 0.0064 | 0.51 |
| Ti b | 0.0000 | 0.5000 | 0.0535 | 0.0061 | 0.0061 | 0.0067 | 0.0063 | 0.50 |
| Ti a | 0.0000 | 0.0000 | 0.1765 | 0.0070 | 0.0070 | 0.0072 | 0.0071 | 0.56 |
| Ti b | 0.5000 | 0.0000 | 0.3441 | 0.0080 | 0.0092 | 0.0095 | 0.0089 | 0.70 |
| Ti a | 0.0000 | 0.0000 | 0.4249 | 0.0074 | 0.0074 | 0.0081 | 0.0076 | 0.60 |
| Ti a | 0.5000 | 0.5000 | 0.0269 | 0.0069 | 0.0069 | 0.0076 | 0.0071 | 0.56 |
| Ti a | 0.5000 | 0.5000 | 0.1281 | 0.0064 | 0.0064 | 0.0072 | 0.0067 | 0.53 |
| Ti a | 0.0000 | 0.0000 | 0.3700 | 0.0082 | 0.0082 | 0.0087 | 0.0084 | 0.66 |
| Ti a | 0.5000 | 0.5000 | 0.1764 | 0.0069 | 0.0069 | 0.0076 | 0.0071 | 0.56 |
| Zn a | 0.5000 | 0.5000 | 0.4756 | 0.0068 | 0.0084 | 0.0084 | 0.0079 | 0.62 |
| Zn b | 0.0000 | 0.5000 | 0.1520 | 0.0073 | 0.0087 | 0.0088 | 0.0083 | 0.66 |
| Zn a | 0.0000 | 0.0000 | 0.0779 | 0.0069 | 0.0084 | 0.0084 | 0.0079 | 0.63 |
| Zn a | 0.0000 | 0.0000 | 0.2729 | 0.0249 | 0.0249 | 0.0333 | 0.0277 | 2.19 |
| Zn a | 0.0000 | 0.0000 | 0.4757 | 0.0069 | 0.0084 | 0.0084 | 0.0079 | 0.62 |
| Zn a | 0.5000 | 0.5000 | 0.0779 | 0.0069 | 0.0084 | 0.0084 | 0.0079 | 0.63 |
| Zn a | 0.0000 | 0.0000 | 0.3190 | 0.0137 | 0.0154 | 0.0154 | 0.0149 | 1.17 |
| Ba a | 0.5000 | 0.5000 | 0.2451 | 0.0136 | 0.0226 | 0.0226 | 0.0196 | 1.55 |
| Ba a | 0.5000 | 0.5000 | 0.2963 | 0.0137 | 0.0149 | 0.0149 | 0.0145 | 1.15 |

| T (K) | Mean U of Ti | Mean U of Zn | Mean U of Ba |
| --- | --- | --- | --- |
| 0 | 0.0021 | 0.0023 | 0.0021 |
| 100 | 0.0031 | 0.0043 | 0.0059 |
| 200 | 0.0051 | 0.0077 | 0.0115 |
| 300 | 0.0073 | 0.0114 | 0.0171 |
| 400 | 0.0096 | 0.0150 | 0.0227 |
| 600 | 0.0142 | 0.0224 | 0.0340 |
| 900 | 0.0212 | 0.0335 | 0.0510 |

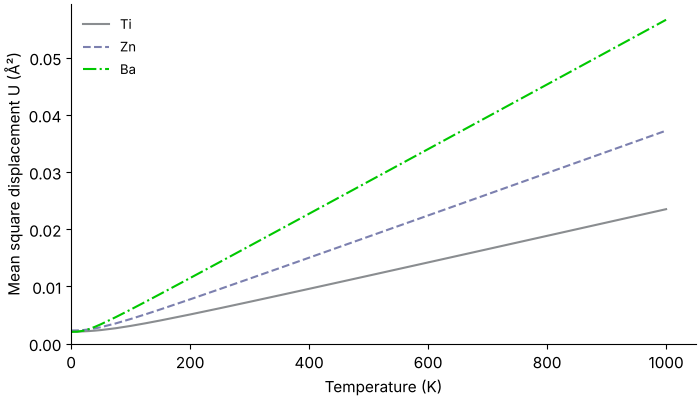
The harmonic mean square displacement along one direction in S112, averaged over directions and over each element's atoms. What remains at 0 K is zero-point motion.

#### The strongest X-ray line, worked through

For 1 1 20, d = 2.3091 Å, so 2θ = 38.97° and sin θ/λ = 0.2165 per Å. Each element's sum is over its atoms in the calculated cell of 34, and holds their phases and thermal factors.

| Element | f (electrons) | Sum, real part | Imaginary part |
| --- | --- | --- | --- |
| Ti | 15.55 | −21.755 | −0.351 |
| Zn | 23.67 | −7.191 | −0.458 |
| Ba | 43.53 | 1.604 | −0.968 |

Adding f times each sum gives |F| = 442.5 electrons. The line's strength is |F|² times the number of equivalent reflections, 8, times the Lorentz and polarisation factor (1 + cos²2θ)/(sin²θ·cos θ) = 15.3. Neutrons have the same form without the factor 1 + cos²2θ.

#### Lines

From 2θ = 3.1° to 70°, 94 distinct reflections reach 1% of the strongest for X-rays or for neutrons. Reflections that overlap are listed apart.

| h k l | d (Å) | 2θ (°) | Equivalents | X-ray F (electrons) | X-ray strength (strongest = 100) | Neutron F (fm) | Neutron strength (strongest = 100) |
| --- | --- | --- | --- | --- | --- | --- | --- |
| 0 0 4 | 19.3085 | 4.57 | 2 | 25.6 | 6.8 | 30.0 | 100.0 |
| 0 0 6 | 12.8723 | 6.86 | 2 | 58.5 | 15.9 | 39.2 | 76.0 |
| 0 0 10 | 7.7234 | 11.45 | 2 | 73.1 | 8.8 | 33.8 | 20.4 |
| 0 0 12 | 6.4362 | 13.75 | 2 | 37.9 | 1.6 | 55.9 | 38.8 |
| 0 0 14 | 5.5167 | 16.05 | 2 | 15.2 | 0.2 | 18.9 | 3.3 |
| 0 0 16 | 4.8271 | 18.36 | 2 | 13.5 | 0.1 | 26.4 | 4.9 |
| 0 0 18 | 4.2908 | 20.68 | 2 | 93.6 | 4.3 | 36.9 | 7.6 |
| 1 0 1 | 4.0684 | 21.83 | 8 | 44.9 | 3.6 | 2.0 | 0.1 |
| 1 0 3 | 4.0240 | 22.07 | 8 | 48.6 | 4.1 | 4.6 | 0.4 |
| 1 0 5 | 3.9394 | 22.55 | 8 | 48.1 | 3.8 | 6.1 | 0.7 |
| 0 0 20 | 3.8617 | 23.01 | 2 | 67.8 | 1.8 | 24.3 | 2.7 |
| 1 0 7 | 3.8219 | 23.26 | 8 | 37.8 | 2.2 | 5.6 | 0.5 |
| 0 0 22 | 3.5106 | 25.35 | 2 | 99.6 | 3.2 | 23.9 | 2.2 |
| 1 0 13 | 3.3600 | 26.51 | 8 | 54.3 | 3.5 | 7.2 | 0.7 |
| 0 0 24 | 3.2181 | 27.70 | 2 | 52.3 | 0.7 | 31.0 | 3.0 |
| 1 0 15 | 3.1949 | 27.90 | 8 | 91.1 | 8.7 | 12.4 | 1.9 |
| 1 0 17 | 3.0331 | 29.42 | 8 | 119.4 | 13.4 | 16.8 | 3.2 |
| 0 0 26 | 2.9705 | 30.06 | 2 | 39.1 | 0.3 | 27.6 | 2.1 |
| 1 1 0 | 2.8808 | 31.02 | 4 | 119.8 | 6.0 | 45.2 | 10.5 |
| 1 0 19 | 2.8776 | 31.05 | 8 | 133.5 | 15.0 | 19.6 | 3.9 |
| 1 1 2 | 2.8728 | 31.11 | 8 | 81.2 | 5.5 | 20.0 | 4.1 |
| 1 1 4 | 2.8493 | 31.37 | 8 | 128.0 | 13.4 | 44.4 | 19.8 |
| 1 1 6 | 2.8113 | 31.81 | 8 | 103.8 | 8.6 | 23.6 | 5.5 |
| 1 1 8 | 2.7605 | 32.41 | 8 | 32.3 | 0.8 | 51.7 | 25.3 |
| 0 0 28 | 2.7584 | 32.43 | 2 | 13.9 | 0.0 | 52.7 | 6.6 |
| 1 0 21 | 2.7300 | 32.78 | 8 | 130.8 | 12.8 | 20.1 | 3.8 |
| 1 1 10 | 2.6992 | 33.16 | 8 | 60.7 | 2.7 | 37.0 | 12.4 |
| 1 1 12 | 2.6294 | 34.07 | 8 | 10.4 | 0.1 | 18.2 | 2.8 |
| 1 0 23 | 2.5912 | 34.59 | 8 | 113.5 | 8.6 | 18.3 | 2.8 |
| 0 0 30 | 2.5745 | 34.82 | 2 | 57.8 | 0.5 | 47.4 | 4.6 |
| 1 1 14 | 2.5536 | 35.11 | 8 | 69.3 | 3.1 | 27.4 | 6.1 |
| 1 1 16 | 2.4738 | 36.29 | 8 | 159.3 | 15.2 | 19.3 | 2.9 |
| 1 0 25 | 2.4617 | 36.47 | 8 | 85.1 | 4.3 | 14.5 | 1.6 |
| 0 0 32 | 2.4136 | 37.22 | 2 | 94.9 | 1.3 | 16.7 | 0.5 |
| 1 1 18 | 2.3918 | 37.58 | 8 | 294.3 | 48.0 | 21.9 | 3.4 |
| 1 0 27 | 2.3411 | 38.42 | 8 | 51.9 | 1.4 | 9.4 | 0.6 |
| 1 1 20 | 2.3091 | 38.97 | 8 | 442.5 | 100.0 | 42.6 | 12.2 |
| 0 0 34 | 2.2716 | 39.64 | 2 | 53.8 | 0.4 | 32.9 | 1.8 |
| 1 1 22 | 2.2270 | 40.47 | 8 | 98.8 | 4.6 | 8.7 | 0.5 |
| 1 1 24 | 2.1464 | 42.06 | 8 | 97.1 | 4.1 | 8.1 | 0.4 |
| 0 0 36 | 2.1454 | 42.08 | 2 | 38.2 | 0.2 | 40.3 | 2.4 |
| 1 1 26 | 2.0680 | 43.74 | 8 | 108.7 | 4.7 | 28.5 | 4.5 |
| 2 0 0 | 2.0371 | 44.44 | 4 | 589.0 | 66.1 | 27.5 | 2.0 |
| 2 0 2 | 2.0342 | 44.50 | 8 | 37.1 | 0.5 | 23.8 | 3.0 |
| 0 0 38 | 2.0325 | 44.54 | 2 | 295.1 | 8.3 | 29.7 | 1.2 |
| 2 0 4 | 2.0258 | 44.70 | 8 | 17.0 | 0.1 | 28.0 | 4.1 |
| 2 0 6 | 2.0120 | 45.02 | 8 | 47.3 | 0.8 | 37.1 | 7.2 |
| 1 1 28 | 1.9923 | 45.49 | 8 | 59.5 | 1.3 | 2.3 | 0.0 |
| 2 0 10 | 1.9697 | 46.04 | 8 | 56.5 | 1.1 | 32.3 | 5.2 |
| 2 0 12 | 1.9421 | 46.74 | 8 | 35.2 | 0.4 | 53.8 | 14.2 |
| 0 0 40 | 1.9308 | 47.02 | 2 | 411.1 | 14.2 | 23.1 | 0.6 |
| 1 1 30 | 1.9196 | 47.32 | 8 | 65.6 | 1.4 | 37.4 | 6.7 |
| 2 0 14 | 1.9109 | 47.54 | 8 | 14.8 | 0.1 | 18.4 | 1.6 |
| 2 0 16 | 1.8768 | 48.46 | 8 | 7.9 | 0.0 | 25.5 | 3.0 |
| 1 1 32 | 1.8501 | 49.21 | 8 | 50.4 | 0.8 | 40.0 | 7.2 |
| 2 0 18 | 1.8402 | 49.49 | 8 | 72.1 | 1.6 | 35.6 | 5.6 |
| 0 0 42 | 1.8389 | 49.53 | 2 | 227.5 | 3.9 | 11.8 | 0.2 |
| 2 0 20 | 1.8017 | 50.62 | 8 | 49.1 | 0.7 | 23.4 | 2.3 |
| 1 1 34 | 1.7838 | 51.17 | 8 | 65.1 | 1.2 | 15.0 | 1.0 |
| 2 0 22 | 1.7619 | 51.85 | 8 | 77.4 | 1.6 | 23.3 | 2.2 |
| 2 0 24 | 1.7212 | 53.17 | 8 | 39.6 | 0.4 | 29.4 | 3.4 |
| 1 1 36 | 1.7207 | 53.19 | 8 | 106.3 | 2.9 | 32.1 | 4.1 |
| 2 1 15 | 1.7176 | 53.29 | 16 | 68.2 | 2.3 | 11.3 | 1.0 |
| 2 1 17 | 1.6911 | 54.20 | 16 | 89.8 | 3.9 | 15.3 | 1.8 |
| 2 0 26 | 1.6800 | 54.58 | 8 | 28.7 | 0.2 | 26.3 | 2.6 |
| 2 1 19 | 1.6626 | 55.20 | 16 | 101.0 | 4.7 | 17.9 | 2.4 |
| 1 1 38 | 1.6607 | 55.27 | 8 | 112.0 | 2.9 | 44.6 | 7.4 |
| 2 0 28 | 1.6386 | 56.08 | 8 | 8.9 | 0.0 | 51.3 | 9.5 |
| 2 1 21 | 1.6326 | 56.30 | 16 | 99.4 | 4.4 | 18.4 | 2.4 |
| 1 1 40 | 1.6039 | 57.41 | 8 | 80.1 | 1.4 | 30.2 | 3.2 |
| 2 1 23 | 1.6014 | 57.50 | 16 | 86.8 | 3.2 | 16.7 | 2.0 |
| 2 0 30 | 1.5975 | 57.66 | 8 | 44.3 | 0.4 | 45.3 | 7.1 |
| 2 1 25 | 1.5694 | 58.79 | 16 | 65.5 | 1.7 | 13.2 | 1.2 |
| 2 0 32 | 1.5567 | 59.32 | 8 | 71.8 | 1.0 | 16.6 | 0.9 |
| 0 0 50 | 1.5447 | 59.83 | 2 | 66.1 | 0.2 | 39.0 | 1.2 |
| 2 0 34 | 1.5166 | 61.05 | 8 | 42.5 | 0.3 | 31.1 | 3.1 |
| 1 1 44 | 1.4990 | 61.85 | 8 | 66.5 | 0.8 | 27.2 | 2.3 |
| 2 0 36 | 1.4772 | 62.86 | 8 | 30.1 | 0.2 | 38.1 | 4.4 |
| 1 1 46 | 1.4506 | 64.15 | 8 | 57.4 | 0.5 | 41.1 | 5.0 |
| 2 2 0 | 1.4404 | 64.66 | 4 | 467.6 | 17.9 | 27.8 | 1.1 |
| 2 2 2 | 1.4394 | 64.71 | 8 | 32.1 | 0.2 | 22.3 | 1.5 |
| 2 0 38 | 1.4388 | 64.74 | 8 | 235.5 | 9.0 | 28.4 | 2.4 |
| 2 2 4 | 1.4364 | 64.86 | 8 | 14.0 | 0.0 | 26.2 | 2.0 |
| 2 2 6 | 1.4315 | 65.11 | 8 | 39.3 | 0.2 | 35.1 | 3.6 |
| 2 2 10 | 1.4160 | 65.91 | 8 | 46.0 | 0.3 | 30.9 | 2.7 |
| 2 2 12 | 1.4056 | 66.46 | 8 | 30.1 | 0.1 | 51.8 | 7.6 |
| 1 1 48 | 1.4048 | 66.51 | 8 | 13.9 | 0.0 | 50.5 | 7.2 |
| 2 0 40 | 1.4014 | 66.69 | 8 | 329.1 | 16.6 | 22.9 | 1.5 |
| 2 2 16 | 1.3803 | 67.85 | 8 | 6.8 | 0.0 | 24.7 | 1.7 |
| 0 0 56 | 1.3792 | 67.91 | 2 | 64.7 | 0.2 | 41.1 | 1.2 |
| 2 2 18 | 1.3655 | 68.68 | 8 | 59.4 | 0.5 | 34.3 | 3.2 |
| 2 0 42 | 1.3650 | 68.71 | 8 | 182.4 | 4.8 | 10.6 | 0.3 |
| 1 1 50 | 1.3613 | 68.92 | 8 | 17.1 | 0.0 | 53.9 | 7.8 |
| 2 2 20 | 1.3496 | 69.61 | 8 | 40.3 | 0.2 | 22.5 | 1.3 |

### Limits

Texture, absorption, anomalous scattering and diffuse scattering are left out.

DFT did not finish relaxing S112, so its peaks' angles, and their shifts in the learned potential's cell, are for a cell that isn't at DFT's minimum.

## Local structure and the atoms' vibrations of polymorph S112

The phonons here are calculated in the learned interatomic potential that was used for the structure search.

Total scattering and X-ray absorption fine structure see distances between atoms, blurred by vibration. Neighbours tend to move together, so the blur is less than their separate motions would give. For two atoms joined by the unit vector d, the mean square relative displacement is σ² = d·U₁·d + d·U₂·d − 2⟨(d·u₁)(d·u₂)⟩, where U is an atom's own mean square displacement and the last term is summed over all the phonons with their phases.

### Polymorph S112

The phonons are the learned potential's, from a supercell of 2686 atoms and a mesh of 16×16×2 wave vectors. Distances are those of its static structure, with no thermal expansion.

#### Near contacts

Each row is a set of contacts that symmetry makes equal, in the first shell of its two elements. Two elements are listed if their shortest distance is within 1.25 times the larger of their nearest-neighbour distances. A shell ends at the widest gap in their distances that begins within 1.35 times the shortest. σ² is in Å². The last column is the share of the two atoms' separate motion at 300 K that their moving together removes.

| Pair | Length (Å) | In the primitive cell | σ² at 20 K | σ² at 100 K | σ² at 200 K | σ² at 300 K | σ² at 450 K | σ² at 600 K | Correlation |
| --- | --- | --- | --- | --- | --- | --- | --- | --- | --- |
| Ti–Ti | 2.811 | 4 | 0.0031 | 0.0035 | 0.0049 | 0.0067 | 0.0097 | 0.0127 | 56% |
| Ti–Ti | 2.816 | 4 | 0.0032 | 0.0036 | 0.0051 | 0.0071 | 0.0101 | 0.0133 | 55% |
| Ti–Ti | 2.850 | 4 | 0.0031 | 0.0035 | 0.0050 | 0.0069 | 0.0099 | 0.0130 | 49% |
| Ti–Ti | 2.850 | 4 | 0.0031 | 0.0035 | 0.0050 | 0.0069 | 0.0099 | 0.0130 | 49% |
| Ti–Ti | 2.857 | 4 | 0.0037 | 0.0043 | 0.0065 | 0.0091 | 0.0131 | 0.0173 | 50% |
| Ti–Ti | 2.874 | 4 | 0.0036 | 0.0043 | 0.0064 | 0.0089 | 0.0129 | 0.0169 | 48% |
| Ti–Ti | 2.877 | 4 | 0.0034 | 0.0040 | 0.0058 | 0.0080 | 0.0116 | 0.0152 | 44% |
| Ti–Ti | 2.877 | 4 | 0.0034 | 0.0040 | 0.0058 | 0.0080 | 0.0116 | 0.0152 | 44% |
| Ti–Ti | 2.891 | 4 | 0.0034 | 0.0039 | 0.0057 | 0.0080 | 0.0115 | 0.0151 | 41% |
| Ti–Ti | 2.891 | 4 | 0.0034 | 0.0039 | 0.0058 | 0.0080 | 0.0115 | 0.0151 | 41% |
| Ti–Ti | 2.893 | 4 | 0.0034 | 0.0039 | 0.0058 | 0.0080 | 0.0116 | 0.0152 | 41% |
| Ti–Ti | 2.893 | 4 | 0.0034 | 0.0039 | 0.0058 | 0.0080 | 0.0116 | 0.0152 | 41% |
| Ti–Ti | 2.920 | 4 | 0.0037 | 0.0043 | 0.0065 | 0.0090 | 0.0131 | 0.0173 | 39% |
| Ti–Ti | 2.920 | 4 | 0.0033 | 0.0038 | 0.0056 | 0.0078 | 0.0112 | 0.0147 | 37% |
| Ti–Ti | 2.920 | 4 | 0.0035 | 0.0040 | 0.0059 | 0.0082 | 0.0118 | 0.0155 | 41% |
| Ti–Ti | 2.920 | 4 | 0.0033 | 0.0038 | 0.0055 | 0.0076 | 0.0110 | 0.0144 | 38% |
| Ti–Ti | 2.920 | 4 | 0.0033 | 0.0039 | 0.0056 | 0.0078 | 0.0112 | 0.0148 | 39% |
| Ti–Ti | 2.920 | 4 | 0.0034 | 0.0039 | 0.0057 | 0.0079 | 0.0114 | 0.0150 | 49% |
| Ti–Ti | 2.920 | 4 | 0.0037 | 0.0045 | 0.0068 | 0.0096 | 0.0139 | 0.0183 | 43% |
| Ti–Ti | 2.920 | 4 | 0.0041 | 0.0050 | 0.0077 | 0.0109 | 0.0158 | 0.0209 | 33% |
| Ti–Ti | 2.920 | 4 | 0.0033 | 0.0039 | 0.0056 | 0.0078 | 0.0112 | 0.0147 | 38% |
| Ti–Ti | 2.920 | 4 | 0.0033 | 0.0039 | 0.0056 | 0.0078 | 0.0113 | 0.0148 | 36% |
| Ti–Ti | 2.920 | 4 | 0.0033 | 0.0040 | 0.0058 | 0.0081 | 0.0117 | 0.0154 | 41% |
| Ti–Ti | 2.920 | 4 | 0.0037 | 0.0044 | 0.0067 | 0.0095 | 0.0137 | 0.0181 | 45% |
| Ti–Ti | 2.926 | 4 | 0.0039 | 0.0048 | 0.0073 | 0.0103 | 0.0150 | 0.0198 | 37% |
| Ti–Ti | 2.937 | 4 | 0.0039 | 0.0048 | 0.0073 | 0.0103 | 0.0150 | 0.0198 | 35% |
| Ti–Ti | 2.937 | 4 | 0.0039 | 0.0047 | 0.0073 | 0.0103 | 0.0149 | 0.0197 | 35% |
| Ti–Ti | 2.943 | 4 | 0.0040 | 0.0049 | 0.0076 | 0.0108 | 0.0157 | 0.0207 | 35% |
| Ti–Zn | 2.770 | 4 | 0.0031 | 0.0037 | 0.0055 | 0.0077 | 0.0111 | 0.0147 | 48% |
| Ti–Zn | 2.770 | 4 | 0.0031 | 0.0037 | 0.0055 | 0.0077 | 0.0112 | 0.0147 | 48% |
| Ti–Zn | 2.775 | 4 | 0.0031 | 0.0037 | 0.0055 | 0.0077 | 0.0111 | 0.0146 | 46% |
| Ti–Zn | 2.775 | 4 | 0.0031 | 0.0037 | 0.0055 | 0.0077 | 0.0111 | 0.0146 | 46% |
| Ti–Zn | 2.780 | 4 | 0.0031 | 0.0037 | 0.0055 | 0.0077 | 0.0112 | 0.0147 | 45% |
| Ti–Zn | 2.780 | 4 | 0.0031 | 0.0037 | 0.0055 | 0.0077 | 0.0112 | 0.0147 | 45% |
| Ti–Zn | 2.780 | 4 | 0.0031 | 0.0037 | 0.0056 | 0.0078 | 0.0113 | 0.0149 | 49% |
| Ti–Zn | 2.782 | 4 | 0.0031 | 0.0037 | 0.0056 | 0.0078 | 0.0112 | 0.0148 | 45% |
| Ti–Zn | 2.782 | 4 | 0.0031 | 0.0037 | 0.0056 | 0.0078 | 0.0112 | 0.0148 | 45% |
| Ti–Zn | 2.784 | 4 | 0.0031 | 0.0037 | 0.0056 | 0.0078 | 0.0113 | 0.0149 | 46% |
| Ti–Zn | 2.784 | 4 | 0.0031 | 0.0037 | 0.0056 | 0.0078 | 0.0113 | 0.0149 | 46% |
| Ti–Zn | 2.784 | 4 | 0.0031 | 0.0038 | 0.0057 | 0.0080 | 0.0115 | 0.0152 | 48% |
| Ti–Zn | 2.801 | 4 | 0.0039 | 0.0054 | 0.0089 | 0.0128 | 0.0189 | 0.0250 | 45% |
| Ba–Ti | 3.794 | 4 | 0.0039 | 0.0071 | 0.0127 | 0.0186 | 0.0275 | 0.0366 | 25% |
| Ba–Ti | 4.097 | 4 | 0.0041 | 0.0076 | 0.0136 | 0.0199 | 0.0296 | 0.0393 | 15% |
| Zn–Zn | 2.920 | 4 | 0.0040 | 0.0058 | 0.0099 | 0.0144 | 0.0213 | 0.0282 | 14% |
| Zn–Zn | 2.920 | 4 | 0.0040 | 0.0059 | 0.0101 | 0.0147 | 0.0217 | 0.0287 | 17% |
| Zn–Zn | 2.920 | 4 | 0.0040 | 0.0059 | 0.0100 | 0.0145 | 0.0214 | 0.0284 | 14% |
| Zn–Zn | 3.475 | 1 | 0.0083 | 0.0207 | 0.0396 | 0.0589 | 0.0880 | 0.1172 | −25% |
| Ba–Zn | 3.352 | 4 | 0.0036 | 0.0059 | 0.0105 | 0.0153 | 0.0228 | 0.0302 | 48% |
| Ba–Zn | 3.445 | 4 | 0.0045 | 0.0087 | 0.0161 | 0.0237 | 0.0353 | 0.0470 | 43% |
| Ba–Zn | 3.601 | 4 | 0.0054 | 0.0120 | 0.0226 | 0.0336 | 0.0501 | 0.0667 | 29% |
| Ba–Ba | 3.937 | 1 | 0.0033 | 0.0069 | 0.0130 | 0.0193 | 0.0287 | 0.0382 | 30% |
| Ba–Ba | 4.129 | 2 | 0.0040 | 0.0097 | 0.0185 | 0.0275 | 0.0411 | 0.0547 | 39% |
| Ba–Ba | 4.129 | 2 | 0.0038 | 0.0090 | 0.0171 | 0.0255 | 0.0380 | 0.0506 | 15% |

Where a shell is narrow, a measurement sees its thermal σ² and the static variance of its lengths added together. By kind, and split at any gap of over 0.2 Å, these are:

| Pair | Contacts in the primitive cell | Mean length (Å) | Static variance (Å²) | Thermal σ² at 20 K (Å²) | At 300 K | Range of lengths (Å) | Range of σ² at 300 K |
| --- | --- | --- | --- | --- | --- | --- | --- |
| Ti–Ti | 112 | 2.899 | 0.0012 | 0.0035 | 0.0085 | 2.811 to 2.943 | 0.0067 to 0.0109 |
| Ti–Zn | 52 | 2.781 | 0.0001 | 0.0032 | 0.0081 | 2.770 to 2.801 | 0.0077 to 0.0128 |
| Ba–Ti from 3.79 Å | 4 | 3.794 | 0.0000 | 0.0039 | 0.0186 | 3.794 to 3.794 | 0.0186 to 0.0186 |
| Ba–Ti from 4.10 Å | 4 | 4.097 | 0.0000 | 0.0041 | 0.0199 | 4.097 to 4.097 | 0.0199 to 0.0199 |
| Zn–Zn from 2.92 Å | 12 | 2.920 | 0.0000 | 0.0040 | 0.0145 | 2.920 to 2.920 | 0.0144 to 0.0147 |
| Zn–Zn from 3.48 Å | 1 | 3.475 | 0.0000 | 0.0083 | 0.0589 | 3.475 to 3.475 | 0.0589 to 0.0589 |
| Ba–Zn | 12 | 3.466 | 0.0106 | 0.0045 | 0.0242 | 3.352 to 3.601 | 0.0153 to 0.0336 |
| Ba–Ba | 5 | 4.091 | 0.0059 | 0.0038 | 0.0250 | 3.937 to 4.129 | 0.0193 to 0.0275 |

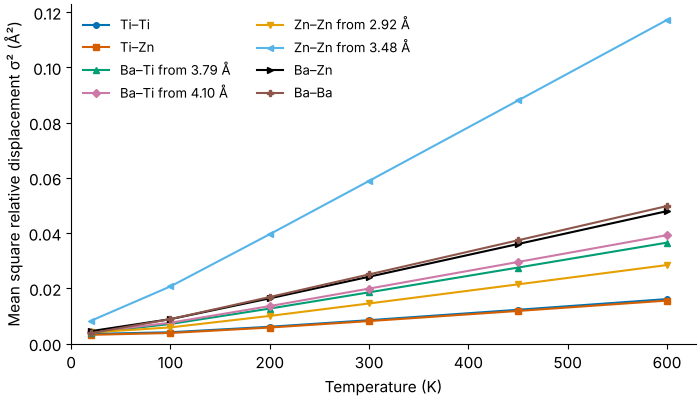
The mean σ² of each kind of near contact in S112. A stiff bond has a small value that rises slowly.

#### Pair distribution

Every pair within 13.5 Å adds a Gaussian of variance σ² at its distance. With ρᵢⱼ(r) the pairs of two elements per Å and per atom, each counted from both of its atoms, ρ the atoms per Å³ and w an element's weight, G(r) = Σ wᵢ·wⱼ·ρᵢⱼ(r)/(⟨w⟩²·r) − 4πr·ρ. Here ρ = 1/19.010. For X-rays w is taken as the atomic number. At 300 K, in 1/Å²:

| r (Å) | X-rays |
| --- | --- |
| 1.20 | −0.79 |
| 1.30 | −0.86 |
| 1.40 | −0.93 |
| 1.50 | −0.99 |
| 1.60 | −1.06 |
| 1.70 | −1.12 |
| 1.80 | −1.19 |
| 1.90 | −1.26 |
| 2.00 | −1.32 |
| 2.10 | −1.39 |
| 2.20 | −1.45 |
| 2.30 | −1.52 |
| 2.40 | −1.59 |
| 2.50 | −1.60 |
| 2.60 | −0.93 |
| 2.70 | 2.69 |
| 2.80 | 7.71 |
| 2.90 | 7.69 |
| 3.00 | 2.87 |
| 3.10 | −0.80 |
| 3.20 | −1.51 |
| 3.30 | −1.21 |
| 3.40 | −1.04 |
| 3.50 | −1.20 |
| 3.60 | −1.29 |
| 3.70 | −1.07 |
| 3.80 | −0.80 |
| 3.90 | −0.51 |
| 4.00 | 0.40 |
| 4.10 | 1.33 |
| 4.20 | 0.45 |
| 4.30 | −1.42 |
| 4.40 | −2.51 |
| 4.50 | −2.78 |
| 4.60 | −2.33 |
| 4.70 | −0.86 |
| 4.80 | 1.37 |
| 4.90 | 4.61 |
| 5.00 | 6.56 |
| 5.10 | 3.21 |
| 5.20 | −1.25 |
| 5.30 | −2.88 |
| 5.40 | −2.64 |
| 5.50 | −1.19 |
| 5.60 | 0.50 |
| 5.70 | 1.31 |
| 5.80 | 1.52 |
| 5.90 | 0.54 |
| 6.00 | −0.88 |
| 6.10 | −1.66 |
| 6.20 | −1.91 |
| 6.30 | −1.20 |
| 6.40 | 1.11 |
| 6.50 | 3.02 |
| 6.60 | 1.44 |
| 6.70 | −1.20 |
| 6.80 | −1.81 |
| 6.90 | −0.97 |
| 7.00 | −0.64 |
| 7.10 | −1.24 |
| 7.20 | −1.47 |
| 7.30 | −0.76 |
| 7.40 | 0.52 |
| 7.50 | 2.87 |
| 7.60 | 5.27 |
| 7.70 | 4.84 |
| 7.80 | 0.86 |
| 7.90 | −2.62 |
| 8.00 | −3.39 |

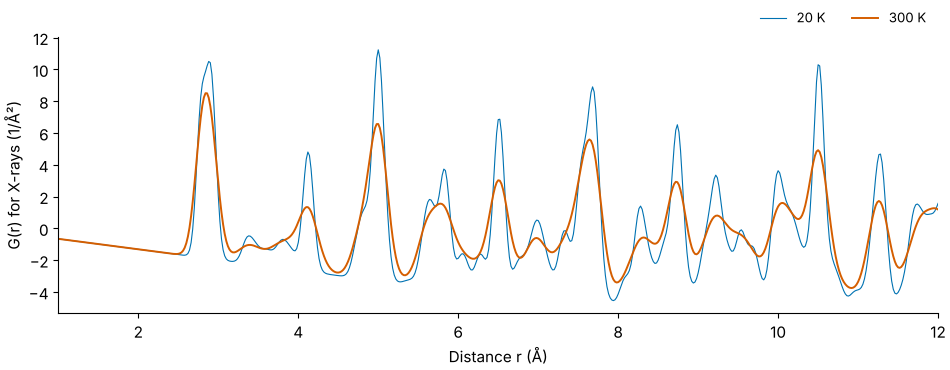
The reduced pair distribution function of S112 at 20 and 300 K, weighted for X-rays. The peaks' widths come from harmonic vibration alone, with no instrument's blur.

#### Kinetic energies and isotopes

An atom's kinetic energy K is half of its share of every mode's energy, and its mean force constant is its mass times its mean square angular frequency. K exceeds the classical 3kT/2 by an amount that, when hot, goes as the force constant over the mass, so among one element's sites the stiffest draws the heavy isotopes most. Modes too soft to count elsewhere are given their classical energy here. For a nominal isotope one unit heavier than the element's mean mass m, whether or not it has one, ln β = (K/kT − 3/2)/(m + 1), to first order in the mass. For the first site below at 300 K that is (41.254/25.852 − 1.5)/(47.87 + 1) = 1.96×10⁻³. Between two phases at equilibrium the difference of their 1000 ln β is the vibrational part of the fractionation, per thousand. In the heaviest elements the nucleus's size matters more.

| Element | Atoms | Nearest neighbour (Å) | K at 20 K (meV) | K at 300 K | K at 600 K | Force constant (N/m) | 1000 ln β at 300 K | At 600 K |
| --- | --- | --- | --- | --- | --- | --- | --- | --- |
| Ti | 1 | 2.877 | 16.554 | 41.254 | 78.808 | 95 | 1.96 | 0.50 |
| Ti | 2 | 2.780 | 19.006 | 42.014 | 79.198 | 125 | 2.56 | 0.65 |
| Ti | 1 | 2.891 | 17.348 | 41.506 | 78.938 | 105 | 2.16 | 0.55 |
| Ti | 2 | 2.784 | 19.310 | 42.149 | 79.268 | 131 | 2.67 | 0.68 |
| Ti | 1 | 2.770 | 19.311 | 42.157 | 79.273 | 131 | 2.67 | 0.68 |
| Ti | 2 | 2.811 | 17.697 | 41.681 | 79.029 | 112 | 2.30 | 0.58 |
| Ti | 1 | 2.857 | 16.372 | 41.223 | 78.793 | 94 | 1.94 | 0.49 |
| Ti | 2 | 2.920 | 15.512 | 40.908 | 78.631 | 82 | 1.69 | 0.43 |
| Ti | 2 | 2.782 | 19.050 | 42.043 | 79.213 | 126 | 2.58 | 0.66 |
| Ti | 2 | 2.775 | 18.985 | 42.008 | 79.195 | 125 | 2.56 | 0.65 |
| Ti | 1 | 2.780 | 19.726 | 42.333 | 79.364 | 138 | 2.81 | 0.72 |
| Ti | 2 | 2.801 | 16.590 | 41.304 | 78.834 | 97 | 2.00 | 0.51 |
| Ti | 1 | 2.877 | 16.534 | 41.249 | 78.806 | 95 | 1.96 | 0.49 |
| Ti | 1 | 2.891 | 17.348 | 41.506 | 78.938 | 105 | 2.16 | 0.55 |
| Ti | 1 | 2.770 | 19.297 | 42.153 | 79.270 | 131 | 2.67 | 0.68 |
| Ti | 1 | 2.874 | 16.515 | 41.260 | 78.812 | 96 | 1.96 | 0.50 |
| Ti | 1 | 2.784 | 19.680 | 42.324 | 79.359 | 138 | 2.81 | 0.71 |
| Zn | 1 | 2.780 | 13.703 | 40.535 | 78.443 | 92 | 1.02 | 0.26 |
| Zn | 2 | 2.770 | 13.753 | 40.554 | 78.453 | 93 | 1.04 | 0.26 |
| Zn | 1 | 2.775 | 13.728 | 40.542 | 78.447 | 93 | 1.03 | 0.26 |
| Zn | 1 | 3.445 | 7.177 | 39.240 | 77.787 | 24 | 0.27 | 0.07 |
| Zn | 1 | 2.780 | 13.703 | 40.535 | 78.443 | 92 | 1.02 | 0.26 |
| Zn | 1 | 2.775 | 13.728 | 40.542 | 78.447 | 93 | 1.03 | 0.26 |
| Zn | 1 | 2.801 | 10.344 | 39.775 | 78.057 | 52 | 0.58 | 0.15 |
| Ba | 1 | 3.601 | 5.949 | 39.089 | 77.712 | 34 | 0.09 | 0.02 |
| Ba | 1 | 3.352 | 7.127 | 39.247 | 77.791 | 51 | 0.13 | 0.03 |

### Limits

The motion is harmonic, so the peaks are symmetric. These values have no error bar of their own. No G(r) is given for neutrons, since the mean scattering length that divides it is near zero or isn't tabulated.
